# Simulated properties of KRbTa3AuO9, polymorph S91

The nominal charges in KRbTa3AuO9 are K +1, Rb +1, Ta +5, Au +1 and O -2. A structure search gave the polymorphs and their orderings their names. “The learned potential” is the interatomic potential of that search. Our DFT code, like VASP, is a plane-wave DFT code. These logs supplement a report on the compound, whose other calculations supply the inputs that aren't derived here.

S91, an ordered state, as relaxed in r²SCAN+rVV10 with no U, in fractional coordinates:
P1; a 9.656, b 9.809, c 11.417, α 99.9, β 91.4, γ 117.5
K 0.258 0.515 0.020
K 0.591 0.853 0.081
K 0.071 0.142 0.655
K 0.259 0.179 0.410
Rb 0.402 0.843 0.340
Rb 0.591 0.179 0.685
Rb 0.753 0.486 0.985
Rb 0.912 0.834 0.339
Ta 0.406 0.802 0.803
Ta 0.607 0.209 0.203
Ta 0.191 0.868 0.071
Ta 0.487 0.476 0.268
Ta 0.729 0.460 0.471
Ta 0.933 0.866 0.868
Ta 0.517 0.529 0.740
Ta 0.829 0.138 0.936
Ta 0.072 0.136 0.133
Ta 0.264 0.524 0.538
Ta 0.851 0.191 0.402
Ta 0.142 0.796 0.601
Au 0.997 0.539 0.232
Au 0.023 0.455 0.775
Au 0.326 0.208 0.902
Au 0.654 0.865 0.566
O 0.500 0.632 0.198
O 0.155 0.705 0.150
O 0.869 0.969 0.020
O 0.831 0.378 0.313
O 0.435 0.634 0.856
O 0.027 0.264 0.041
O 0.232 0.687 0.491
O 0.664 0.078 0.288
O 0.409 0.030 0.148
O 0.374 0.498 0.410
O 0.275 0.302 0.196
O 0.303 0.819 0.940
O 0.858 0.294 0.852
O 0.485 0.371 0.822
O 0.189 0.614 0.697
O 0.162 0.047 0.981
O 0.765 0.293 0.514
O 0.349 0.910 0.703
O 0.578 0.376 0.154
O 0.993 0.755 0.969
O 0.733 0.693 0.815
O 0.716 0.184 0.068
O 0.609 0.968 0.863
O 0.622 0.473 0.605
O 0.169 0.949 0.522
O 0.812 0.029 0.483
O 0.538 0.287 0.356
O 0.487 0.704 0.649
O 0.111 0.975 0.187
O 0.679 0.585 0.379
O 0.909 0.034 0.815
O 0.318 0.405 0.637
O 0.068 0.344 0.481
O 0.046 0.848 0.740
O 0.933 0.629 0.527
O 0.967 0.144 0.269
Rb has 4 to 6 O at 2.57–3.13 Å (uncounted ones from 3.09); K has 4 to 8 O at 2.49–3.03 Å (uncounted ones from 3.04); Ta has 5 or 6 O at 1.80–2.32 Å, not counting any longer bonds; Au has 2 O at 2.01–2.05 Å.
By those neighbours, the Rb polyhedra share edges with one another and form isolated groups; the K polyhedra share edges with one another and form isolated groups; the Ta polyhedra share corners and edges with one another and form sheets; no two Au share an anion. All the bonds between cations and anions together form a three-dimensional network.

A calculation below may use another cell or other axes, or relax the structure again.

## Charges and bonding of KRbTa3AuO9 in polymorph S91

It is one ordered structure, in space group P1.

Bader's analysis divides space at the surfaces across which the electron density has no gradient, so that each nucleus has a basin. The basins were found in the density of all electrons, rebuilt from the projector-augmented waves, with the weights of Yu and Trinkle in critic2. The smooth valence density was then added up in them, since a grid can't resolve the cusps at the nuclei.

The cell has 60 atoms, and these vectors in Å, which fix the axes x, y and z and all fractional coordinates: a₁ = (9.6564, 0.0191, -0.0096); a₂ = (-4.5498, 8.6905, 0.0041); a₃ = (-0.2714, -2.3631, 11.1663). The density is that of r²SCAN+rVV10 in VASP at 600 eV, on a 2×2×2 mesh of k-points, and is tabulated on a grid of 144×144×180 points.

```
       N       E                     dE             d eps       ncg     rms          rms(c)
DAV:   1    -0.126996635681E+04   -0.12700E+04   -0.24898E+01  7936   0.183E+01    0.170E+02
DAV:   2    -0.126897863680E+04    0.98772E+00   -0.44264E+00  9144   0.114E+01    0.989E+01
DAV:   3    -0.126896951721E+04    0.91196E-02   -0.11859E+00  9600   0.542E+00    0.968E+00
DAV:   4    -0.126894872136E+04    0.20796E-01   -0.28243E-01  9512   0.224E+00    0.852E+00
DAV:   5    -0.126894289520E+04    0.58262E-02   -0.87252E-02 10024   0.132E+00    0.592E+00
DAV:   6    -0.126893989052E+04    0.30047E-02   -0.35957E-02  9624   0.941E-01    0.194E+00
DAV:   7    -0.126893987641E+04    0.14110E-04   -0.90282E-03  9968   0.475E-01    0.155E+00
DAV:   8    -0.126894031782E+04   -0.44141E-03   -0.36714E-03 10048   0.219E-01    0.109E+00
DAV:   9    -0.126894021584E+04    0.10198E-03   -0.90314E-04 10048   0.113E-01    0.876E-01
DAV:  10    -0.126894013811E+04    0.77723E-04   -0.16127E-03  9456   0.213E-01    0.519E-01
DAV:  11    -0.126894013343E+04    0.46835E-05   -0.38389E-04  7960   0.821E-02    0.290E-01
DAV:  12    -0.126894010645E+04    0.26985E-04   -0.92994E-05  5528   0.597E-02    0.670E-02
DAV:  13    -0.126894010460E+04    0.18403E-05   -0.39657E-05  4280   0.319E-02
   1 F= -.12689401E+04 E0= -.12689401E+04  d E =-.816211E-48
```

This is critic2's table, with the atoms in order of atomic number. Volumes are in bohr³, each of 0.14818 Å³. The last column has the valence electrons in each basin, and the columns cp, ncp and mult, which label the sites, aren't used. Nor are Pop and Lap, the sums of the whole density and its Laplacian, which the cusps spoil.

```
* Integrated atomic properties
# Integrable properties 1 to 4
# Id   cp   ncp   Name  Z   mult     Volume            Pop             Lap          electrons
  1    1    1      O    8   --   1.35357730E+02  9.23293974E+00  4.38035712E+00  7.17842437E+00
  2    2    2      O    8   --   1.02292881E+02  9.12717798E+00 -7.34421276E-01  7.13104092E+00
  3    3    3      O    8   --   9.62937496E+01  9.30648633E+00 -4.78437836E-01  7.32483722E+00
  4    4    4      O    8   --   8.08654829E+01  9.20362402E+00  4.59619133E-01  7.22423004E+00
  5    5    5      O    8   --   9.73127309E+01  9.23472120E+00  8.07628414E+00  7.24249492E+00
  6    6    6      O    8   --   9.53032588E+01  9.24405707E+00  1.86183969E+00  7.22279238E+00
  7    7    7      O    8   --   9.33789438E+01  9.20551449E+00  1.24655091E-03  7.22535290E+00
  8    8    8      O    8   --   9.43002072E+01  9.24153805E+00  5.38407639E-01  7.24001480E+00
  9    9    9      O    8   --   1.01681011E+02  9.20880223E+00  7.71843173E-01  7.22825337E+00
  10   10   10     O    8   --   1.00662727E+02  9.26341304E+00 -2.61591736E+00  7.21827288E+00
  11   11   11     O    8   --   1.00588600E+02  9.21333654E+00  1.54154577E+00  7.22401130E+00
  12   12   12     O    8   --   1.01298712E+02  9.24932940E+00  4.29764694E+00  7.22244571E+00
  13   13   13     O    8   --   9.81360427E+01  9.09081345E+00  6.24584178E-01  7.11769381E+00
  14   14   14     O    8   --   9.96909800E+01  9.11642158E+00 -3.34147062E+00  7.11644815E+00
  15   15   15     O    8   --   7.87995402E+01  9.20599296E+00 -7.52927792E-01  7.22665225E+00
  16   16   16     O    8   --   7.82952738E+01  9.19919026E+00 -1.29732195E+00  7.22670560E+00
  17   17   17     O    8   --   9.79220555E+01  9.22609287E+00 -2.76816050E+00  7.21642404E+00
  18   18   18     O    8   --   9.60410546E+01  9.22486669E+00  1.17789066E+00  7.22272228E+00
  19   19   19     O    8   --   9.85477614E+01  9.24604743E+00  7.59938775E-01  7.23261424E+00
  20   20   20     O    8   --   9.78186178E+01  9.21012428E+00 -1.65472950E-01  7.21505610E+00
  21   21   21     O    8   --   1.10161514E+02  9.22301995E+00  2.28310016E+00  7.20949684E+00
  22   22   22     O    8   --   1.01999372E+02  9.24286160E+00  3.60055784E+00  7.23997360E+00
  23   23   23     O    8   --   1.01356386E+02  9.20512986E+00 -1.82441564E-01  7.22220731E+00
  24   24   24     O    8   --   1.10078467E+02  9.22454182E+00  3.82232373E+00  7.21500699E+00
  25   25   25     O    8   --   1.30305546E+02  9.17617539E+00 -8.13203784E-01  7.18276905E+00
  26   26   26     O    8   --   1.03659935E+02  9.21970277E+00 -1.67605358E+00  7.12776827E+00
  27   27   27     O    8   --   9.66859464E+01  9.32686388E+00  2.24383323E+00  7.31200140E+00
  28   28   28     O    8   --   7.84941739E+01  9.23210791E+00 -3.59909104E+00  7.23373604E+00
  29   29   29     O    8   --   9.62569029E+01  9.24299619E+00  7.08043528E+00  7.24494924E+00
  30   30   30     O    8   --   9.27776555E+01  9.22787613E+00  7.15088578E-01  7.22698630E+00
  31   31   31     O    8   --   9.56635199E+01  9.30909883E+00  2.86755215E+00  7.22688626E+00
  32   32   32     O    8   --   9.72837463E+01  9.22651108E+00  1.46823753E+00  7.23876673E+00
  33   33   33     O    8   --   1.00182183E+02  9.21504118E+00 -5.40141163E-01  7.22105102E+00
  34   34   34     O    8   --   1.06475993E+02  9.22088083E+00 -3.08718715E+00  7.21026035E+00
  35   35   35     O    8   --   1.06409107E+02  9.20159518E+00  2.64564913E+00  7.21043896E+00
  36   36   36     O    8   --   1.03603093E+02  9.21269213E+00 -7.73253868E+00  7.22952239E+00
  37   37   37     K    19  --   1.26343420E+02  1.80706883E+01  1.21756525E+00  8.15009893E+00
  38   38   38     K    19  --   1.27577002E+02  1.81350109E+01  7.26296942E-01  8.14441438E+00
  39   39   39     K    19  --   1.27211333E+02  1.80022956E+01 -1.48130611E+00  8.14834402E+00
  40   40   40     K    19  --   1.26251586E+02  1.79639961E+01 -2.29706067E+00  8.14516569E+00
  41   41   41     Rb   37  --   1.71669728E+02  3.48678507E+01  5.64966958E-03  8.13919547E+00
  42   42   42     Rb   37  --   1.71567127E+02  3.57448440E+01  1.32087703E+00  8.13774577E+00
  43   43   43     Rb   37  --   1.70838527E+02  3.47351926E+01  3.18439449E+00  8.14135363E+00
  44   44   44     Rb   37  --   1.70785238E+02  3.99058673E+01  5.98496870E+00  8.14160763E+00
  45   45   45     Ta   73  --   6.42783511E+01  6.55713677E+01 -6.31499901E+00  1.00671361E+01
  46   46   46     Ta   73  --   6.34131659E+01  6.58864475E+01 -1.81092995E+00  1.00484639E+01
  47   47   47     Ta   73  --   6.48259843E+01  6.64978356E+01  2.18693814E-01  1.00597258E+01
  48   48   48     Ta   73  --   6.68681160E+01  6.76459740E+01 -4.06253638E+00  1.01109782E+01
  49   49   49     Ta   73  --   6.45545380E+01  7.05224464E+01  3.43761122E+00  1.00487241E+01
  50   50   50     Ta   73  --   6.47647008E+01  6.57501688E+01 -1.60935116E+00  1.00544188E+01
  51   51   51     Ta   73  --   6.47641075E+01  6.89765827E+01  4.09464746E+00  1.00571873E+01
  52   52   52     Ta   73  --   6.45123664E+01  6.50769216E+01  3.16188658E-01  1.00702640E+01
  53   53   53     Ta   73  --   6.36567464E+01  6.73339653E+01 -6.23343621E+00  1.00553585E+01
  54   54   54     Ta   73  --   6.38978561E+01  6.71993756E+01  1.02308205E+00  1.00654137E+01
  55   55   55     Ta   73  --   6.52082855E+01  6.56658406E+01  1.63525083E+00  1.00638705E+01
  56   56   56     Ta   73  --   6.62829172E+01  6.71098416E+01 -9.79226154E-01  1.00865889E+01
  57   57   57     Au   79  --   1.93428755E+02  7.66725304E+01  1.57794910E-01  1.85665011E+01
  58   58   58     Au   79  --   1.98866836E+02  7.40702494E+01  1.07338770E+00  1.85707586E+01
  59   59   59     Au   79  --   1.99590739E+02  7.88095715E+01 -1.68509495E+01  1.85651391E+01
  60   60   60     Au   79  --   1.92807135E+02  7.53549692E+01 -4.18980772E+00  1.85532398E+01
------------------------------------------------------------------------------------------------
  Sum                            6.32994546E+03  1.65752742E+03 -1.35909062E-11  5.20000002E+02
```

critic2 took 19.1 s, reading the grids included, with 16 threads (AMD EPYC).

The basins hold 520.000 of the cell's 520 valence electrons, and fill 938.00 of its 938.00 Å³. An atom's charge is the valence count that the calculation gives it, less the electrons N in its basin. Its radius is that of a sphere of the basin's volume.

| Site | Atoms | Fractional position | Valence | N | Charge (e) | Volume (Å³) | Radius (Å) |
| --- | --- | --- | --- | --- | --- | --- | --- |
| K1 | 1 | 0.258 0.515 0.020 | 9 | 8.150 | +0.850 | 18.72 | 1.65 |
| K2 | 1 | 0.591 0.853 0.081 | 9 | 8.144 | +0.856 | 18.90 | 1.65 |
| K3 | 1 | 0.071 0.142 0.655 | 9 | 8.148 | +0.852 | 18.85 | 1.65 |
| K4 | 1 | 0.259 0.179 0.410 | 9 | 8.145 | +0.855 | 18.71 | 1.65 |
| Rb1 | 1 | 0.402 0.843 0.340 | 9 | 8.139 | +0.861 | 25.44 | 1.82 |
| Rb2 | 1 | 0.591 0.179 0.685 | 9 | 8.138 | +0.862 | 25.42 | 1.82 |
| Rb3 | 1 | 0.753 0.486 0.985 | 9 | 8.141 | +0.859 | 25.32 | 1.82 |
| Rb4 | 1 | 0.912 0.834 0.339 | 9 | 8.142 | +0.858 | 25.31 | 1.82 |
| Ta1 | 1 | 0.406 0.802 0.803 | 13 | 10.067 | +2.933 | 9.53 | 1.31 |
| Ta2 | 1 | 0.607 0.209 0.203 | 13 | 10.049 | +2.951 | 9.40 | 1.31 |
| Ta3 | 1 | 0.191 0.868 0.071 | 13 | 10.060 | +2.940 | 9.61 | 1.32 |
| Ta4 | 1 | 0.487 0.476 0.268 | 13 | 10.111 | +2.889 | 9.91 | 1.33 |
| Ta5 | 1 | 0.729 0.460 0.471 | 13 | 10.049 | +2.951 | 9.57 | 1.32 |
| Ta6 | 1 | 0.933 0.866 0.868 | 13 | 10.054 | +2.946 | 9.60 | 1.32 |
| Ta7 | 1 | 0.517 0.529 0.740 | 13 | 10.057 | +2.943 | 9.60 | 1.32 |
| Ta8 | 1 | 0.829 0.138 0.936 | 13 | 10.070 | +2.930 | 9.56 | 1.32 |
| Ta9 | 1 | 0.072 0.136 0.133 | 13 | 10.055 | +2.945 | 9.43 | 1.31 |
| Ta10 | 1 | 0.264 0.524 0.538 | 13 | 10.065 | +2.935 | 9.47 | 1.31 |
| Ta11 | 1 | 0.851 0.191 0.402 | 13 | 10.064 | +2.936 | 9.66 | 1.32 |
| Ta12 | 1 | 0.142 0.796 0.601 | 13 | 10.087 | +2.913 | 9.82 | 1.33 |
| Au1 | 1 | 0.997 0.539 0.232 | 19 | 18.567 | +0.433 | 28.66 | 1.90 |
| Au2 | 1 | 0.023 0.455 0.775 | 19 | 18.571 | +0.429 | 29.47 | 1.92 |
| Au3 | 1 | 0.326 0.208 0.902 | 19 | 18.565 | +0.435 | 29.58 | 1.92 |
| Au4 | 1 | 0.654 0.865 0.566 | 19 | 18.553 | +0.447 | 28.57 | 1.90 |
| O1 | 1 | 0.500 0.632 0.198 | 6 | 7.178 | -1.178 | 20.06 | 1.69 |
| O2 | 1 | 0.155 0.705 0.150 | 6 | 7.131 | -1.131 | 15.16 | 1.54 |
| O3 | 1 | 0.869 0.969 0.020 | 6 | 7.325 | -1.325 | 14.27 | 1.50 |
| O4 | 1 | 0.831 0.378 0.313 | 6 | 7.224 | -1.224 | 11.98 | 1.42 |
| O5 | 1 | 0.435 0.634 0.856 | 6 | 7.242 | -1.242 | 14.42 | 1.51 |
| O6 | 1 | 0.027 0.264 0.041 | 6 | 7.223 | -1.223 | 14.12 | 1.50 |
| O7 | 1 | 0.232 0.687 0.491 | 6 | 7.225 | -1.225 | 13.84 | 1.49 |
| O8 | 1 | 0.664 0.078 0.288 | 6 | 7.240 | -1.240 | 13.97 | 1.49 |
| O9 | 1 | 0.409 0.030 0.148 | 6 | 7.228 | -1.228 | 15.07 | 1.53 |
| O10 | 1 | 0.374 0.498 0.410 | 6 | 7.218 | -1.218 | 14.92 | 1.53 |
| O11 | 1 | 0.275 0.302 0.196 | 6 | 7.224 | -1.224 | 14.91 | 1.53 |
| O12 | 1 | 0.303 0.819 0.940 | 6 | 7.222 | -1.222 | 15.01 | 1.53 |
| O13 | 1 | 0.858 0.294 0.852 | 6 | 7.118 | -1.118 | 14.54 | 1.51 |
| O14 | 1 | 0.485 0.371 0.822 | 6 | 7.116 | -1.116 | 14.77 | 1.52 |
| O15 | 1 | 0.189 0.614 0.697 | 6 | 7.227 | -1.227 | 11.68 | 1.41 |
| O16 | 1 | 0.162 0.047 0.981 | 6 | 7.227 | -1.227 | 11.60 | 1.40 |
| O17 | 1 | 0.765 0.293 0.514 | 6 | 7.216 | -1.216 | 14.51 | 1.51 |
| O18 | 1 | 0.349 0.910 0.703 | 6 | 7.223 | -1.223 | 14.23 | 1.50 |
| O19 | 1 | 0.578 0.376 0.154 | 6 | 7.233 | -1.233 | 14.60 | 1.52 |
| O20 | 1 | 0.993 0.755 0.969 | 6 | 7.215 | -1.215 | 14.50 | 1.51 |
| O21 | 1 | 0.733 0.693 0.815 | 6 | 7.210 | -1.210 | 16.32 | 1.57 |
| O22 | 1 | 0.716 0.184 0.068 | 6 | 7.240 | -1.240 | 15.11 | 1.53 |
| O23 | 1 | 0.609 0.968 0.863 | 6 | 7.222 | -1.222 | 15.02 | 1.53 |
| O24 | 1 | 0.622 0.473 0.605 | 6 | 7.215 | -1.215 | 16.31 | 1.57 |
| O25 | 1 | 0.169 0.949 0.522 | 6 | 7.183 | -1.183 | 19.31 | 1.66 |
| O26 | 1 | 0.812 0.029 0.483 | 6 | 7.128 | -1.128 | 15.36 | 1.54 |
| O27 | 1 | 0.538 0.287 0.356 | 6 | 7.312 | -1.312 | 14.33 | 1.51 |
| O28 | 1 | 0.487 0.704 0.649 | 6 | 7.234 | -1.234 | 11.63 | 1.41 |
| O29 | 1 | 0.111 0.975 0.187 | 6 | 7.245 | -1.245 | 14.26 | 1.50 |
| O30 | 1 | 0.679 0.585 0.379 | 6 | 7.227 | -1.227 | 13.75 | 1.49 |
| O31 | 1 | 0.909 0.034 0.815 | 6 | 7.227 | -1.227 | 14.18 | 1.50 |
| O32 | 1 | 0.318 0.405 0.637 | 6 | 7.239 | -1.239 | 14.42 | 1.51 |
| O33 | 1 | 0.068 0.344 0.481 | 6 | 7.221 | -1.221 | 14.85 | 1.52 |
| O34 | 1 | 0.046 0.848 0.740 | 6 | 7.210 | -1.210 | 15.78 | 1.56 |
| O35 | 1 | 0.933 0.629 0.527 | 6 | 7.210 | -1.210 | 15.77 | 1.56 |
| O36 | 1 | 0.967 0.144 0.269 | 6 | 7.229 | -1.229 | 15.35 | 1.54 |

For an error bar the charges were found again in r²SCAN with lighter settings: 500 eV, a 1×1×1 mesh, a grid of 120×120×144 points and no rVV10.

```
* Integrated atomic properties
# Integrable properties 1 to 4
# Id   cp   ncp   Name  Z   mult     Volume            Pop             Lap          electrons
  1    1    1      O    8   --   1.35240507E+02  9.16917500E+00  4.52727338E+00  7.17645133E+00
  2    2    2      O    8   --   1.02185726E+02  9.08671958E+00  1.19307723E+01  7.13059226E+00
  3    3    3      O    8   --   9.61459293E+01  9.38528534E+00 -3.76096339E+00  7.32582141E+00
  4    4    4      O    8   --   8.08390411E+01  9.21831393E+00  1.58664779E+01  7.22641784E+00
  5    5    5      O    8   --   9.71503658E+01  9.27094816E+00 -1.15308084E+00  7.24080484E+00
  6    6    6      O    8   --   9.53334182E+01  9.23245044E+00  6.66386018E-01  7.22250337E+00
  7    7    7      O    8   --   9.32856960E+01  9.19017109E+00 -6.26722975E+00  7.22391289E+00
  8    8    8      O    8   --   9.41516613E+01  9.17365180E+00 -6.02465822E+00  7.23921072E+00
  9    9    9      O    8   --   1.01749693E+02  9.20618924E+00 -3.04736999E-01  7.22774672E+00
  10   10   10     O    8   --   1.00462377E+02  9.33826227E+00  3.84645330E+00  7.21619213E+00
  11   11   11     O    8   --   1.00520915E+02  9.28188649E+00 -8.40699372E+00  7.22284682E+00
  12   12   12     O    8   --   1.01156840E+02  9.20950754E+00 -5.34611382E+00  7.22079519E+00
  13   13   13     O    8   --   9.80341978E+01  9.11541961E+00  1.67465102E+00  7.11708666E+00
  14   14   14     O    8   --   9.95566708E+01  9.05532833E+00  1.74270959E-01  7.11545841E+00
  15   15   15     O    8   --   7.87946544E+01  9.19444416E+00 -1.21692983E+00  7.22862902E+00
  16   16   16     O    8   --   7.82716436E+01  9.18448433E+00 -2.68184676E+00  7.22868997E+00
  17   17   17     O    8   --   9.77136826E+01  9.32850120E+00 -1.87966515E+01  7.21393181E+00
  18   18   18     O    8   --   9.60662450E+01  9.27367333E+00  1.19311567E+00  7.22179048E+00
  19   19   19     O    8   --   9.84141294E+01  9.25177848E+00 -2.61561751E+01  7.23123912E+00
  20   20   20     O    8   --   9.78097291E+01  9.15856365E+00 -3.36512718E+01  7.21415075E+00
  21   21   21     O    8   --   1.10150927E+02  9.22139665E+00  4.97859012E+01  7.20801898E+00
  22   22   22     O    8   --   1.01892522E+02  9.30203427E+00  4.72272938E+00  7.23899902E+00
  23   23   23     O    8   --   1.01248903E+02  9.33676045E+00 -3.95908641E+01  7.22109241E+00
  24   24   24     O    8   --   1.09842141E+02  9.23589861E+00 -2.63586164E+00  7.21290904E+00
  25   25   25     O    8   --   1.29931921E+02  9.20335538E+00 -1.35042495E+00  7.17993087E+00
  26   26   26     O    8   --   1.03581549E+02  9.06577948E+00  9.83680449E-01  7.12730093E+00
  27   27   27     O    8   --   9.65577544E+01  9.28314702E+00 -6.70284895E-01  7.31140357E+00
  28   28   28     O    8   --   7.84643094E+01  9.17730050E+00  8.59070078E-01  7.23577005E+00
  29   29   29     O    8   --   9.60189499E+01  9.27256775E+00 -2.42020854E+00  7.24281700E+00
  30   30   30     O    8   --   9.28316340E+01  9.17159221E+00 -3.85117806E+00  7.22663033E+00
  31   31   31     O    8   --   9.55425182E+01  9.24291289E+00 -2.31399826E+02  7.22503642E+00
  32   32   32     O    8   --   9.72627432E+01  9.21012385E+00 -2.53632434E-01  7.23777248E+00
  33   33   33     O    8   --   1.00167138E+02  9.23809537E+00  1.35219835E+01  7.21985073E+00
  34   34   34     O    8   --   1.06229424E+02  9.15997385E+00 -2.32413846E+01  7.20768595E+00
  35   35   35     O    8   --   1.06381242E+02  9.21088391E+00 -2.93118536E+00  7.20887420E+00
  36   36   36     O    8   --   1.03429439E+02  9.23892598E+00 -3.76598406E+00  7.22797538E+00
  37   37   37     K    19  --   1.26441473E+02  1.96689508E+01 -1.03693650E+00  8.14911429E+00
  38   38   38     K    19  --   1.27546317E+02  1.74377997E+01  1.43515720E+01  8.14329416E+00
  39   39   39     K    19  --   1.27362640E+02  1.74374548E+01 -4.33200278E-01  8.14724334E+00
  40   40   40     K    19  --   1.26388422E+02  1.79720525E+01 -1.34051327E+01  8.14445184E+00
  41   41   41     Rb   37  --   1.71765482E+02  4.64154077E+01 -3.15189283E+00  8.13805692E+00
  42   42   42     Rb   37  --   1.71811330E+02  3.45495786E+01 -1.43857031E+00  8.13655924E+00
  43   43   43     Rb   37  --   1.71010193E+02  3.50145029E+01  2.02937345E+00  8.14028489E+00
  44   44   44     Rb   37  --   1.71318293E+02  3.49795974E+01  3.92778967E+00  8.14128873E+00
  45   45   45     Ta   73  --   6.44366253E+01  6.40183713E+01  3.11013978E+00  1.00700366E+01
  46   46   46     Ta   73  --   6.36743907E+01  7.54944093E+01  3.17814431E+01  1.00523189E+01
  47   47   47     Ta   73  --   6.51195881E+01  7.74410428E+01 -1.18837889E+01  1.00645537E+01
  48   48   48     Ta   73  --   6.71823893E+01  6.40380981E+01  2.10508266E+00  1.01170027E+01
  49   49   49     Ta   73  --   6.47822323E+01  6.88678880E+01  1.55912621E+01  1.00523708E+01
  50   50   50     Ta   73  --   6.50355620E+01  1.73383889E+02  2.51269016E+02  1.00592371E+01
  51   51   51     Ta   73  --   6.50481038E+01  6.37457216E+01 -1.09875897E+00  1.00617023E+01
  52   52   52     Ta   73  --   6.47534224E+01  6.55976486E+01 -4.43719050E+00  1.00741729E+01
  53   53   53     Ta   73  --   6.38141549E+01  6.46583589E+01  1.83523457E+00  1.00583037E+01
  54   54   54     Ta   73  --   6.41868882E+01  6.45515535E+01  7.39525231E+00  1.00705265E+01
  55   55   55     Ta   73  --   6.54787032E+01  8.51728924E+01 -2.07759484E+01  1.00683651E+01
  56   56   56     Ta   73  --   6.65899231E+01  6.36240579E+01  1.50227807E+00  1.00928768E+01
  57   57   57     Au   79  --   1.93141921E+02  7.22186432E+01  2.90015201E+00  1.85621743E+01
  58   58   58     Au   79  --   1.98639328E+02  7.21049192E+01  2.23856417E+01  1.85683120E+01
  59   59   59     Au   79  --   1.99409730E+02  9.97409075E+01  7.80082889E+00  1.85619470E+01
  60   60   60     Au   79  --   1.92561503E+02  7.18240583E+01  5.83846902E+00  1.85494516E+01
  61    --   --    ??   --  --   3.06112401E-02  2.01441730E-05 -3.73950162E-02  2.02152690E-05
------------------------------------------------------------------------------------------------
  Sum                            6.32994546E+03  1.80185333E+03 -8.16586104E-11  5.20000005E+02
```

critic2 took 6.3 s, reading the grids included, with 16 threads (AMD EPYC).

Then they were found with those settings in the hybrid HSE06.

```
       N       E                     dE             d eps       ncg     rms          rms(c)
DAV:   1    -0.624551593142E+03   -0.62455E+03   -0.14800E+01   848   0.148E+01    0.283E+02
DAV:   2    -0.624755871813E+03   -0.20428E+00   -0.19570E+00  1168   0.516E+00    0.341E+02
DAV:   3    -0.624728558738E+03    0.27313E-01   -0.28038E-01  1168   0.211E+00    0.323E+02
DAV:   4    -0.624722889967E+03    0.56688E-02   -0.65441E-02  1072   0.863E-01    0.267E+02
DAV:   5    -0.624726965765E+03   -0.40758E-02   -0.25835E-02   912   0.504E-01    0.220E+02
DAV:   6    -0.624731870477E+03   -0.49047E-02   -0.10716E-02   736   0.351E-01    0.175E+02
DAV:   7    -0.624735648743E+03   -0.37783E-02   -0.46724E-03   560   0.334E-01    0.138E+02
DAV:   8    -0.624738395974E+03   -0.27472E-02   -0.40565E-03   512   0.315E-01    0.108E+02
DAV:   9    -0.624740340652E+03   -0.19447E-02   -0.33019E-03   464   0.344E-01    0.863E+01
DAV:  10    -0.624741876284E+03   -0.15356E-02   -0.45683E-03   496   0.295E-01    0.717E+01
DAV:  11    -0.624742975290E+03   -0.10990E-02   -0.32011E-03   448   0.272E-01    0.595E+01
DAV:  12    -0.624743698298E+03   -0.72301E-03   -0.10417E-03   400   0.211E-01    0.459E+01
DAV:  13    -0.624744152459E+03   -0.45416E-03   -0.85043E-04   400   0.236E-01    0.355E+01
DAV:  14    -0.624744463684E+03   -0.31122E-03   -0.82586E-04   400   0.206E-01
   1 F= -.62474446E+03 E0= -.62474446E+03  d E =-.544433E-72
```

```
* Integrated atomic properties
# Integrable properties 1 to 4
# Id   cp   ncp   Name  Z   mult     Volume            Pop             Lap          electrons
  1    1    1      O    8   --   1.35479866E+02  9.18477778E+00  5.19828481E+00  7.19129476E+00
  2    2    2      O    8   --   1.02670329E+02  9.10682892E+00  1.15347801E+01  7.15037234E+00
  3    3    3      O    8   --   9.60924270E+01  9.40141440E+00 -2.90837540E+00  7.34153638E+00
  4    4    4      O    8   --   8.11271680E+01  9.24014850E+00  1.47730753E+01  7.24796984E+00
  5    5    5      O    8   --   9.72843071E+01  9.28896563E+00 -9.78031453E-01  7.25871908E+00
  6    6    6      O    8   --   9.56507200E+01  9.25172177E+00  2.05456668E+00  7.24168437E+00
  7    7    7      O    8   --   9.35618561E+01  9.20951806E+00 -5.94390938E+00  7.24315320E+00
  8    8    8      O    8   --   9.41991298E+01  9.19189450E+00 -5.43384345E+00  7.25641519E+00
  9    9    9      O    8   --   1.01916470E+02  9.22429917E+00 -2.41732681E-01  7.24504576E+00
  10   10   10     O    8   --   1.00740794E+02  9.35694198E+00  3.96916637E+00  7.23441829E+00
  11   11   11     O    8   --   1.00778953E+02  9.30019869E+00 -8.12119602E+00  7.24055072E+00
  12   12   12     O    8   --   1.01415320E+02  9.22832076E+00 -7.70469007E+00  7.23946410E+00
  13   13   13     O    8   --   9.85578170E+01  9.13556772E+00  1.54738898E+00  7.13781348E+00
  14   14   14     O    8   --   1.00028975E+02  9.07518907E+00  2.24509623E-01  7.13574162E+00
  15   15   15     O    8   --   7.90672606E+01  9.21513806E+00 -1.09795148E+00  7.24945220E+00
  16   16   16     O    8   --   7.85389172E+01  9.20577145E+00 -2.96152335E+00  7.24983069E+00
  17   17   17     O    8   --   9.79298349E+01  9.34749767E+00 -1.87563238E+01  7.23283416E+00
  18   18   18     O    8   --   9.63351876E+01  9.29292321E+00  2.05515441E+00  7.24128229E+00
  19   19   19     O    8   --   9.86678268E+01  9.27096571E+00 -2.65112241E+01  7.25009411E+00
  20   20   20     O    8   --   9.80132332E+01  9.17764384E+00 -3.16615687E+01  7.23318714E+00
  21   21   21     O    8   --   1.10406779E+02  9.23943640E+00  5.04474288E+01  7.22637192E+00
  22   22   22     O    8   --   1.02179071E+02  9.32092988E+00  3.27706274E+00  7.25761879E+00
  23   23   23     O    8   --   1.01533336E+02  9.35535920E+00 -4.35250100E+01  7.23977811E+00
  24   24   24     O    8   --   1.10090963E+02  9.25413284E+00 -3.19409997E+00  7.23125497E+00
  25   25   25     O    8   --   1.30142023E+02  9.21905942E+00 -1.28166073E+00  7.19555307E+00
  26   26   26     O    8   --   1.04080363E+02  9.08605705E+00  2.19947317E+00  7.14739888E+00
  27   27   27     O    8   --   9.65108691E+01  9.29987782E+00 -5.36478945E-01  7.32738507E+00
  28   28   28     O    8   --   7.87355281E+01  9.19796271E+00  7.45298977E-01  7.25651536E+00
  29   29   29     O    8   --   9.60564489E+01  9.29040683E+00 -2.72778409E+00  7.25971926E+00
  30   30   30     O    8   --   9.30822403E+01  9.19119369E+00 -3.77722240E+00  7.24579744E+00
  31   31   31     O    8   --   9.58528404E+01  9.26201083E+00 -2.33495342E+02  7.24431782E+00
  32   32   32     O    8   --   9.74151386E+01  9.22810015E+00 -3.18070707E-01  7.25563831E+00
  33   33   33     O    8   --   1.00404005E+02  9.25657211E+00  1.33802633E+01  7.23804601E+00
  34   34   34     O    8   --   1.06566099E+02  9.17866351E+00 -2.41149731E+01  7.22670462E+00
  35   35   35     O    8   --   1.06734889E+02  9.22989133E+00 -2.47082051E+00  7.22793427E+00
  36   36   36     O    8   --   1.03585068E+02  9.25706929E+00 -4.17754304E+00  7.24528791E+00
  37   37   37     K    19  --   1.26706300E+02  1.96657749E+01  4.33539882E-01  8.14642848E+00
  38   38   38     K    19  --   1.27634349E+02  1.74346535E+01  1.42851337E+01  8.13979817E+00
  39   39   39     K    19  --   1.27644783E+02  1.74339910E+01 -1.44585054E-01  8.14480981E+00
  40   40   40     K    19  --   1.26443214E+02  1.79688165E+01 -1.26113799E+01  8.14083589E+00
  41   41   41     Rb   37  --   1.72088560E+02  4.64131749E+01 -3.51801245E+00  8.13522360E+00
  42   42   42     Rb   37  --   1.72221460E+02  3.45472040E+01 -1.15296204E+00  8.13520941E+00
  43   43   43     Rb   37  --   1.71425627E+02  3.50121593E+01  1.09482556E+00  8.13862939E+00
  44   44   44     Rb   37  --   1.71655376E+02  3.49772071E+01  2.56461138E+00  8.13838728E+00
  45   45   45     Ta   73  --   6.40803294E+01  6.39718035E+01  3.44519026E+00  1.00234356E+01
  46   46   46     Ta   73  --   6.33292240E+01  7.54482003E+01  3.18789212E+01  1.00061442E+01
  47   47   47     Ta   73  --   6.47426556E+01  7.73947133E+01 -1.07565571E+01  1.00182970E+01
  48   48   48     Ta   73  --   6.68206305E+01  6.39955155E+01  1.80891515E+00  1.00744791E+01
  49   49   49     Ta   73  --   6.44097849E+01  6.88224265E+01  1.55050622E+01  1.00066848E+01
  50   50   50     Ta   73  --   6.46580427E+01  1.73338628E+02  2.51985592E+02  1.00135682E+01
  51   51   51     Ta   73  --   6.46540637E+01  6.36992142E+01 -9.95888171E-01  1.00152093E+01
  52   52   52     Ta   73  --   6.43838975E+01  6.55516204E+01 -2.79200777E+00  1.00281149E+01
  53   53   53     Ta   73  --   6.34727023E+01  6.46127248E+01  1.89515227E+00  1.00129842E+01
  54   54   54     Ta   73  --   6.38341791E+01  6.45053598E+01  7.23947702E+00  1.00242839E+01
  55   55   55     Ta   73  --   6.50923501E+01  8.51264362E+01 -1.97505764E+01  1.00220236E+01
  56   56   56     Ta   73  --   6.62418332E+01  6.35815774E+01  1.55572000E+00  1.00502666E+01
  57   57   57     Au   79  --   1.91379176E+02  7.21917288E+01  2.59162265E+00  1.85353693E+01
  58   58   58     Au   79  --   1.97030524E+02  7.20785468E+01  1.97566449E+01  1.85437342E+01
  59   59   59     Au   79  --   1.97721348E+02  9.97133360E+01  1.14558609E+01  1.85368203E+01
  60   60   60     Au   79  --   1.90814347E+02  7.17968205E+01  4.80283764E+00  1.85230689E+01
  61    --   --    ??   --  --   2.86545435E-02  1.69150846E-05 -4.42158113E-02  1.70434220E-05
------------------------------------------------------------------------------------------------
  Sum                            6.32994546E+03  1.80185410E+03 -4.58198410E-11  5.20000005E+02
```

The error bar is the root of the sum of the squares of the two changes in each element's mean. It covers the settings and the choice between these two functionals, and not the choice of how to divide space.

| Element | First run (e) | Lighter settings (e) | HSE06 (e) | ± |
| --- | --- | --- | --- | --- |
| Rb | +0.860 | +0.861 | +0.863 | 0.002 |
| K | +0.853 | +0.854 | +0.857 | 0.003 |
| Ta | +2.934 | +2.930 | +2.975 | 0.046 |
| Au | +0.436 | +0.440 | +0.465 | 0.026 |
| O | -1.217 | -1.216 | -1.235 | 0.019 |

Hirshfeld's rule divides space otherwise. It shares the density at each point among the atoms in proportion to their free, neutral densities, and usually gives smaller charges. Here it was applied to the smooth valence density of the first run.

```
* Integrated atomic properties
# Integrable properties 1 to 4
# Id   cp   ncp   Name  Z   mult     Volume            Pop             Lap          electrons
  1    1    1      O    8   --   7.29759025E+01  8.44418723E+00 -2.00695675E+00  6.37880316E+00
  2    2    2      O    8   --   6.18523566E+01  8.32444914E+00 -2.07286129E+00  6.31914791E+00
  3    3    3      O    8   --   5.56110860E+01  8.32844199E+00 -2.61586712E+00  6.33993085E+00
  4    4    4      O    8   --   5.10642722E+01  8.27268198E+00 -2.50826723E+00  6.28841989E+00
  5    5    5      O    8   --   5.90992685E+01  8.34387108E+00 -2.35107525E+00  6.34132772E+00
  6    6    6      O    8   --   5.92415699E+01  8.36713399E+00 -2.30115876E+00  6.33501689E+00
  7    7    7      O    8   --   5.80828574E+01  8.32768028E+00 -2.31597568E+00  6.33572010E+00
  8    8    8      O    8   --   5.79173317E+01  8.35335764E+00 -2.37420569E+00  6.34114274E+00
  9    9    9      O    8   --   5.91875043E+01  8.29786514E+00 -2.42906135E+00  6.30595839E+00
  10   10   10     O    8   --   5.88319269E+01  8.36034438E+00 -2.39697587E+00  6.30320766E+00
  11   11   11     O    8   --   5.88748453E+01  8.30689400E+00 -2.40688852E+00  6.30559575E+00
  12   12   12     O    8   --   5.92365686E+01  8.34102166E+00 -2.40783739E+00  6.30211983E+00
  13   13   13     O    8   --   6.09585808E+01  8.30499956E+00 -2.02907684E+00  6.32205832E+00
  14   14   14     O    8   --   6.10209224E+01  8.32889919E+00 -2.03317890E+00  6.31891880E+00
  15   15   15     O    8   --   5.00664608E+01  8.27561490E+00 -2.50260540E+00  6.29064880E+00
  16   16   16     O    8   --   4.98824123E+01  8.26275599E+00 -2.52370613E+00  6.28492938E+00
  17   17   17     O    8   --   5.94093767E+01  8.34945988E+00 -2.31548818E+00  6.32795640E+00
  18   18   18     O    8   --   5.92422105E+01  8.34850022E+00 -2.32057468E+00  6.33492375E+00
  19   19   19     O    8   --   5.96079982E+01  8.35747078E+00 -2.33999773E+00  6.33297827E+00
  20   20   20     O    8   --   5.93616230E+01  8.33758386E+00 -2.31837048E+00  6.33071637E+00
  21   21   21     O    8   --   6.16173186E+01  8.32538676E+00 -2.38183271E+00  6.29969203E+00
  22   22   22     O    8   --   5.95491127E+01  8.33204194E+00 -2.41770584E+00  6.31847366E+00
  23   23   23     O    8   --   5.95124184E+01  8.30220237E+00 -2.39999734E+00  6.30808281E+00
  24   24   24     O    8   --   6.13383500E+01  8.32208720E+00 -2.38307759E+00  6.30044923E+00
  25   25   25     O    8   --   7.20765096E+01  8.38622144E+00 -2.01819577E+00  6.38234787E+00
  26   26   26     O    8   --   6.22721403E+01  8.41858232E+00 -2.07713402E+00  6.31754891E+00
  27   27   27     O    8   --   5.63101801E+01  8.36945301E+00 -2.55777766E+00  6.34719804E+00
  28   28   28     O    8   --   4.98804167E+01  8.28540675E+00 -2.55203664E+00  6.28165703E+00
  29   29   29     O    8   --   5.81289240E+01  8.34876647E+00 -2.38018572E+00  6.33999350E+00
  30   30   30     O    8   --   5.79687122E+01  8.35039487E+00 -2.32428093E+00  6.33797529E+00
  31   31   31     O    8   --   5.93293640E+01  8.43407172E+00 -2.29899893E+00  6.34108761E+00
  32   32   32     O    8   --   5.91967856E+01  8.33619988E+00 -2.35214512E+00  6.33801856E+00
  33   33   33     O    8   --   5.90270291E+01  8.31009068E+00 -2.40239617E+00  6.30407818E+00
  34   34   34     O    8   --   6.07722301E+01  8.32472333E+00 -2.36164905E+00  6.30124147E+00
  35   35   35     O    8   --   6.10658275E+01  8.31011785E+00 -2.35565948E+00  6.30636312E+00
  36   36   36     O    8   --   5.93215550E+01  8.29910150E+00 -2.42269790E+00  6.30436196E+00
  37   37   37     K    19  --   1.77279631E+02  1.86727852E+01  1.96822078E+00  8.74049920E+00
  38   38   38     K    19  --   1.72963692E+02  1.86889536E+01  1.82428728E+00  8.68459162E+00
  39   39   39     K    19  --   1.78159525E+02  1.86030553E+01  1.96528015E+00  8.73738154E+00
  40   40   40     K    19  --   1.69962123E+02  1.85184446E+01  1.82468113E+00  8.68568672E+00
  41   41   41     Rb   37  --   2.14753283E+02  3.54133331E+01  1.95016153E+00  8.67726181E+00
  42   42   42     Rb   37  --   2.18950971E+02  3.63161550E+01  2.02697738E+00  8.70003683E+00
  43   43   43     Rb   37  --   2.18530525E+02  3.53103422E+01  2.04364599E+00  8.70741752E+00
  44   44   44     Rb   37  --   2.14887686E+02  4.04543776E+01  1.96530366E+00  8.68277854E+00
  45   45   45     Ta   73  --   1.52361154E+02  6.78215792E+01  5.74630959E+00  1.23522562E+01
  46   46   46     Ta   73  --   1.52163367E+02  6.81425912E+01  5.72489242E+00  1.23394861E+01
  47   47   47     Ta   73  --   1.61242642E+02  6.87282188E+01  5.68623949E+00  1.23269381E+01
  48   48   48     Ta   73  --   1.67745653E+02  6.98447464E+01  5.50278669E+00  1.23488626E+01
  49   49   49     Ta   73  --   1.60973729E+02  7.27652098E+01  5.69834242E+00  1.23257217E+01
  50   50   50     Ta   73  --   1.61906042E+02  6.79857394E+01  5.70207414E+00  1.23243276E+01
  51   51   51     Ta   73  --   1.64040463E+02  7.12082558E+01  5.69910505E+00  1.23246285E+01
  52   52   52     Ta   73  --   1.58249301E+02  6.73171449E+01  5.70589668E+00  1.23468978E+01
  53   53   53     Ta   73  --   1.52869091E+02  6.95799360E+01  5.69223572E+00  1.23370016E+01
  54   54   54     Ta   73  --   1.51936118E+02  6.94501798E+01  5.74550608E+00  1.23515828E+01
  55   55   55     Ta   73  --   1.62062840E+02  6.78902369E+01  5.67530841E+00  1.23250844E+01
  56   56   56     Ta   73  --   1.69642155E+02  6.93310441E+01  5.62632214E+00  1.23449980E+01
  57   57   57     Au   79  --   1.79030954E+02  7.67971928E+01  1.24269198E-01  1.86967785E+01
  58   58   58     Au   79  --   1.80983925E+02  7.41910131E+01  1.14397902E-01  1.86976533E+01
  59   59   59     Au   79  --   1.81144998E+02  7.89277418E+01  1.13463229E-01  1.86892393E+01
  60   60   60     Au   79  --   1.79213650E+02  7.54810800E+01  1.30193018E-01  1.86848014E+01
------------------------------------------------------------------------------------------------
  Sum                            6.32994546E+03  1.65752742E+03  5.33346561E-10  5.20000002E+02
```

critic2 took 38.1 s, reading the grids included, with 16 threads (AMD EPYC).

| Element | Valence | Mean N | Hirshfeld charge (e) | Bader charge (e) |
| --- | --- | --- | --- | --- |
| Rb | 9 | 8.692 | +0.308 | +0.860 |
| K | 9 | 8.712 | +0.288 | +0.853 |
| Ta | 13 | 12.337 | +0.663 | +2.934 |
| Au | 19 | 18.692 | +0.308 | +0.436 |
| O | 6 | 6.321 | -0.321 | -1.217 |

The nominal charges are oxidation states that were assumed with the composition, and not calculated, so they need not be this structure's. Against them the mean Bader charges are Rb +0.86 for +1 (86%), K +0.85 for +1 (85%), Ta +2.93 for +5 (59%), Au +0.44 for +1 (44%) and O -1.22 for -2 (61%).

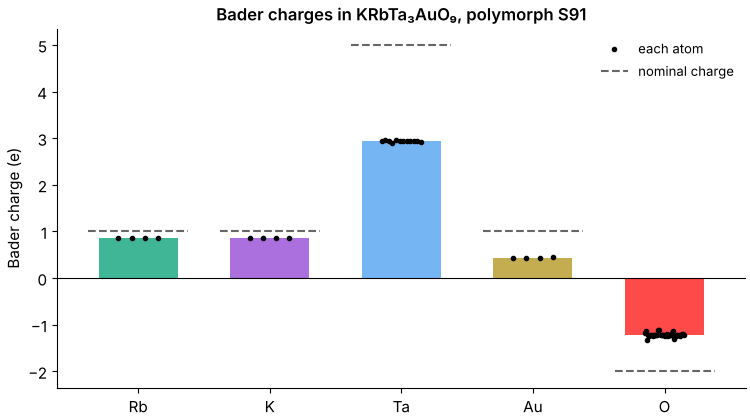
The Bader charge of each atom (dots) and each element's mean (bars), with the assumed nominal charges (dashed).

Neighbours are pairs with no third atom in the sphere that they span, and within 1.2 times either atom's nearest distance, with each distance scaled by the two covalent radii. A contact with under a fifth of the density of the densest one between the same elements is left out, as is one whose line dips twice. Along each pair's straight line the density of all electrons was interpolated, and its least value found. That lies close to the bond critical point of an unbent bond. It is low where closed shells touch, and higher where electrons are shared. Its place divides the distance into two radii.

| Pair | Distance (Å) | In the cell | Least density (e/Å³) | First radius (Å) | Second radius (Å) |
| --- | --- | --- | --- | --- | --- |
| Ta4–O1 | 1.798 | 1 | 1.442 | 0.95 | 0.85 |
| Ta12–O25 | 1.804 | 1 | 1.424 | 0.96 | 0.85 |
| Ta7–O14 | 1.855 | 1 | 1.208 | 0.98 | 0.87 |
| Ta8–O13 | 1.861 | 1 | 1.191 | 0.99 | 0.87 |
| Ta3–O2 | 1.870 | 1 | 1.162 | 0.99 | 0.88 |
| Ta11–O26 | 1.872 | 1 | 1.154 | 0.99 | 0.88 |
| Ta6–O21 | 1.876 | 1 | 1.143 | 0.99 | 0.88 |
| Ta10–O10 | 1.877 | 1 | 1.133 | 0.99 | 0.88 |
| Ta5–O24 | 1.880 | 1 | 1.132 | 1.00 | 0.88 |
| Ta6–O34 | 1.883 | 1 | 1.120 | 1.00 | 0.89 |
| Ta10–O33 | 1.885 | 1 | 1.118 | 1.00 | 0.89 |
| Ta1–O23 | 1.887 | 1 | 1.108 | 1.00 | 0.89 |
| Ta9–O36 | 1.887 | 1 | 1.113 | 1.00 | 0.89 |
| Ta1–O12 | 1.891 | 1 | 1.104 | 1.00 | 0.89 |
| Ta9–O11 | 1.893 | 1 | 1.092 | 1.00 | 0.89 |
| Ta2–O9 | 1.897 | 1 | 1.087 | 1.01 | 0.89 |
| Ta5–O35 | 1.897 | 1 | 1.080 | 1.01 | 0.89 |
| Ta1–O18 | 1.911 | 1 | 1.072 | 1.01 | 0.90 |
| Ta10–O7 | 1.913 | 1 | 1.065 | 1.01 | 0.90 |
| Ta11–O17 | 1.920 | 1 | 1.051 | 1.02 | 0.90 |
| Ta3–O20 | 1.928 | 1 | 1.032 | 1.02 | 0.91 |
| Ta11–O8 | 1.930 | 1 | 1.028 | 1.02 | 0.91 |
| Ta2–O22 | 1.931 | 1 | 0.993 | 1.02 | 0.91 |
| Ta7–O32 | 1.941 | 1 | 1.002 | 1.03 | 0.91 |
| Ta3–O29 | 1.942 | 1 | 1.001 | 1.03 | 0.91 |
| Ta4–O30 | 1.945 | 1 | 0.990 | 1.03 | 0.91 |
| Ta7–O5 | 1.946 | 1 | 0.991 | 1.03 | 0.91 |
| Ta2–O19 | 1.948 | 1 | 0.981 | 1.03 | 0.92 |
| Ta8–O6 | 1.949 | 1 | 0.985 | 1.03 | 0.92 |
| Ta5–O30 | 1.952 | 1 | 0.969 | 1.03 | 0.92 |
| Ta6–O31 | 1.954 | 1 | 0.970 | 1.04 | 0.92 |
| Ta6–O20 | 1.956 | 1 | 0.960 | 1.04 | 0.92 |
| Ta8–O31 | 1.957 | 1 | 0.966 | 1.04 | 0.92 |
| Ta9–O6 | 1.958 | 1 | 0.957 | 1.04 | 0.92 |
| Ta4–O19 | 1.961 | 1 | 0.950 | 1.04 | 0.92 |
| Ta5–O17 | 1.962 | 1 | 0.940 | 1.04 | 0.92 |
| Ta12–O35 | 1.962 | 1 | 0.917 | 1.04 | 0.92 |
| Ta12–O34 | 1.966 | 1 | 0.906 | 1.04 | 0.92 |
| Ta9–O29 | 1.978 | 1 | 0.908 | 1.05 | 0.93 |
| Ta12–O7 | 1.978 | 1 | 0.908 | 1.05 | 0.93 |
| Ta10–O32 | 1.980 | 1 | 0.906 | 1.05 | 0.93 |
| Ta1–O5 | 1.982 | 1 | 0.904 | 1.05 | 0.93 |
| Ta3–O12 | 1.989 | 1 | 0.857 | 1.05 | 0.93 |
| Ta12–O18 | 1.991 | 1 | 0.877 | 1.06 | 0.94 |
| Ta4–O11 | 1.992 | 1 | 0.853 | 1.04 | 0.96 |
| Ta8–O22 | 1.994 | 1 | 0.857 | 1.06 | 0.94 |
| Ta2–O8 | 1.995 | 1 | 0.872 | 1.06 | 0.94 |
| Ta11–O33 | 1.999 | 1 | 0.837 | 1.06 | 0.94 |
| Ta7–O24 | 2.004 | 1 | 0.826 | 1.06 | 0.94 |
| Ta7–O21 | 2.010 | 1 | 0.814 | 1.05 | 0.96 |
| Ta3–O9 | 2.015 | 1 | 0.807 | 1.07 | 0.95 |
| Ta4–O10 | 2.015 | 1 | 0.806 | 1.05 | 0.97 |
| Ta11–O36 | 2.019 | 1 | 0.797 | 1.07 | 0.95 |
| Ta8–O23 | 2.036 | 1 | 0.768 | 1.06 | 0.98 |
| Ta2–O27 | 2.037 | 1 | 0.799 | 1.06 | 0.98 |
| Ta5–O27 | 2.059 | 1 | 0.759 | 1.07 | 0.99 |
| Ta9–O3 | 2.092 | 1 | 0.699 | 1.09 | 1.00 |
| Ta6–O3 | 2.110 | 1 | 0.670 | 1.10 | 1.01 |
| Ta10–O15 | 2.170 | 1 | 0.579 | 1.13 | 1.04 |
| Ta1–O15 | 2.191 | 1 | 0.548 | 1.14 | 1.05 |
| Ta9–O16 | 2.192 | 1 | 0.553 | 1.14 | 1.05 |
| Ta2–O4 | 2.200 | 1 | 0.544 | 1.14 | 1.06 |
| Ta1–O28 | 2.202 | 1 | 0.537 | 1.15 | 1.06 |
| Ta8–O3 | 2.218 | 1 | 0.519 | 1.15 | 1.06 |
| Ta10–O28 | 2.228 | 1 | 0.503 | 1.16 | 1.07 |
| Ta6–O16 | 2.270 | 1 | 0.454 | 1.16 | 1.11 |
| Ta7–O28 | 2.276 | 1 | 0.442 | 1.16 | 1.12 |
| Ta3–O16 | 2.290 | 1 | 0.428 | 1.17 | 1.12 |
| Ta5–O4 | 2.292 | 1 | 0.431 | 1.17 | 1.12 |
| Ta11–O4 | 2.320 | 1 | 0.398 | 1.18 | 1.14 |
| Ta12–O15 | 2.444 | 1 | 0.297 | 1.25 | 1.20 |
| Au2–O13 | 2.007 | 1 | 0.823 | 1.06 | 0.94 |
| Au2–O15 | 2.011 | 1 | 0.836 | 1.07 | 0.95 |
| Au3–O14 | 2.013 | 1 | 0.808 | 1.07 | 0.95 |
| Au3–O16 | 2.017 | 1 | 0.824 | 1.07 | 0.95 |
| Au1–O4 | 2.033 | 1 | 0.796 | 1.08 | 0.96 |
| Au4–O26 | 2.039 | 1 | 0.763 | 1.08 | 0.96 |
| Au1–O2 | 2.043 | 1 | 0.751 | 1.08 | 0.96 |
| Au4–O28 | 2.051 | 1 | 0.758 | 1.09 | 0.96 |
| K3–O31 | 2.490 | 1 | 0.191 | 1.27 | 1.22 |
| K1–O6 | 2.496 | 1 | 0.188 | 1.27 | 1.22 |
| K4–O27 | 2.540 | 1 | 0.174 | 1.30 | 1.24 |
| K2–O3 | 2.556 | 1 | 0.169 | 1.30 | 1.25 |
| K2–O1 | 2.564 | 1 | 0.165 | 1.31 | 1.26 |
| K4–O25 | 2.587 | 1 | 0.157 | 1.32 | 1.27 |
| K1–O5 | 2.617 | 1 | 0.145 | 1.33 | 1.28 |
| K3–O32 | 2.627 | 1 | 0.141 | 1.34 | 1.29 |
| Rb4–O30 | 2.566 | 1 | 0.208 | 1.36 | 1.21 |
| Rb1–O7 | 2.597 | 1 | 0.195 | 1.38 | 1.22 |
| Rb3–O20 | 2.627 | 1 | 0.181 | 1.39 | 1.23 |
| Rb3–O19 | 2.633 | 1 | 0.179 | 1.40 | 1.24 |
| Rb2–O18 | 2.648 | 1 | 0.174 | 1.40 | 1.24 |
| Rb2–O17 | 2.658 | 1 | 0.170 | 1.41 | 1.25 |
| Rb4–O29 | 2.675 | 1 | 0.167 | 1.42 | 1.26 |
| Rb1–O8 | 2.686 | 1 | 0.163 | 1.42 | 1.26 |
| Rb3–O13 | 2.778 | 1 | 0.134 | 1.47 | 1.31 |
| Rb3–O14 | 2.783 | 1 | 0.133 | 1.47 | 1.31 |
| Rb2–O14 | 2.810 | 1 | 0.126 | 1.49 | 1.32 |
| Rb2–O13 | 2.813 | 1 | 0.124 | 1.49 | 1.32 |
| Rb1–O2 | 2.824 | 1 | 0.123 | 1.50 | 1.33 |
| Rb4–Au1 | 3.407 | 1 | 0.079 | 1.64 | 1.77 |
| Rb1–Au4 | 3.414 | 1 | 0.078 | 1.64 | 1.78 |
| Rb3–Au1 | 3.442 | 1 | 0.074 | 1.65 | 1.79 |
| Rb2–Au4 | 3.472 | 1 | 0.070 | 1.67 | 1.81 |
| K1–Au2 | 3.353 | 1 | 0.066 | 1.54 | 1.81 |
| K3–Au2 | 3.378 | 1 | 0.063 | 1.55 | 1.82 |
| K1–Au3 | 3.429 | 1 | 0.057 | 1.54 | 1.89 |
| K3–Au3 | 3.462 | 1 | 0.053 | 1.56 | 1.90 |
| K2–Ta1 | 3.440 | 1 | 0.058 | 1.58 | 1.86 |
| K4–Ta4 | 3.444 | 1 | 0.058 | 1.62 | 1.83 |
| K1–K2 | 3.327 | 1 | 0.032 | 1.66 | 1.66 |
| K3–K4 | 3.346 | 1 | 0.031 | 1.67 | 1.67 |
| K4–Rb4 | 3.431 | 1 | 0.036 | 1.65 | 1.78 |
| K2–Rb1 | 3.507 | 1 | 0.031 | 1.68 | 1.82 |
| K4–Rb1 | 4.095 | 1 | 0.009 | 1.97 | 2.13 |
| Rb2–Rb3 | 3.880 | 1 | 0.023 | 1.94 | 1.94 |
| Rb1–Rb2 | 4.394 | 1 | 0.009 | 2.20 | 2.20 |
| Rb3–Rb4 | 4.524 | 1 | 0.008 | 2.26 | 2.26 |

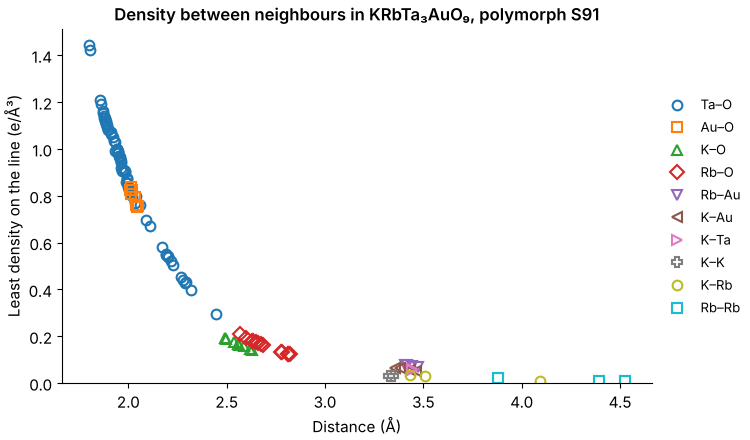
The least electron density on the straight line between each pair of neighbours, against their distance.

This is the density in e/Å³ along the densest contact of each pair of elements, against the share of the way from the first atom to the second.

| Share | Ta–O, 1.80 Å | Au–O, 2.01 Å | K–O, 2.49 Å | Rb–O, 2.57 Å | Rb–Au, 3.41 Å | K–Au, 3.35 Å | K–Ta, 3.44 Å | K–K, 3.33 Å | K–Rb, 3.43 Å | Rb–Rb, 3.88 Å |
| --- | --- | --- | --- | --- | --- | --- | --- | --- | --- | --- |
| 0.15 | 136 | 80 | 5.62 | 16 | 4.51 | 3.82 | 3.69 | 3.87 | 3.7 | 3.1 |
| 0.20 | 42.7 | 24.2 | 3.81 | 4.44 | 2.17 | 2.17 | 2 | 2.23 | 2.03 | 1.54 |
| 0.25 | 16.5 | 12 | 2.58 | 2.47 | 1.16 | 0.993 | 0.879 | 1.04 | 0.904 | 0.701 |
| 0.30 | 8.41 | 6.37 | 1.51 | 1.56 | 0.569 | 0.421 | 0.361 | 0.445 | 0.373 | 0.291 |
| 0.35 | 4.81 | 3.33 | 0.818 | 0.938 | 0.268 | 0.18 | 0.154 | 0.187 | 0.153 | 0.119 |
| 0.40 | 2.9 | 1.82 | 0.441 | 0.544 | 0.134 | 0.0903 | 0.0796 | 0.0822 | 0.068 | 0.0523 |
| 0.45 | 1.92 | 1.14 | 0.258 | 0.324 | 0.0851 | 0.0664 | 0.0592 | 0.0425 | 0.0394 | 0.0287 |
| 0.50 | 1.51 | 0.872 | 0.194 | 0.224 | 0.083 | 0.0783 | 0.0617 | 0.0323 | 0.038 | 0.0231 |
| 0.55 | 1.46 | 0.85 | 0.213 | 0.214 | 0.118 | 0.123 | 0.0779 | 0.0419 | 0.0594 | 0.0289 |
| 0.60 | 1.7 | 1.01 | 0.31 | 0.286 | 0.201 | 0.214 | 0.112 | 0.0808 | 0.119 | 0.0526 |
| 0.65 | 2.18 | 1.37 | 0.519 | 0.466 | 0.376 | 0.403 | 0.192 | 0.184 | 0.258 | 0.12 |
| 0.70 | 2.96 | 1.98 | 0.931 | 0.836 | 0.774 | 0.831 | 0.43 | 0.44 | 0.559 | 0.292 |
| 0.75 | 4.08 | 2.93 | 1.7 | 1.55 | 1.76 | 1.88 | 1.19 | 1.03 | 1.15 | 0.702 |
| 0.80 | 5.54 | 4.3 | 3.05 | 2.85 | 4.43 | 4.7 | 3.48 | 2.22 | 2.15 | 1.54 |
| 0.85 | 7.45 | 6.05 | 5.16 | 4.94 | 11.6 | 12.2 | 10.1 | 3.85 | 4.42 | 3.1 |

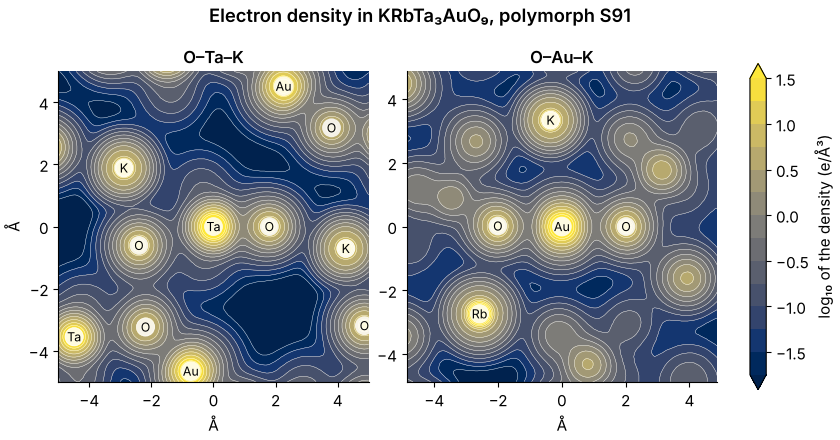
The density of all electrons in planes through O–Ta–K and O–Au–K, with contours a quarter of a decade apart. Atoms within 0.35 Å of a plane are labelled.

The electron localisation function, ELF, is near 1 where electrons pair, 0.5 in a uniform gas, and near 0 between closed shells. It was found from the smooth valence orbitals on a grid of 60×60×70 points, so it is only qualitative near a nucleus, and means nothing inside the cores. These are its values along the same lines.

| Share | Ta–O | Au–O | K–O | Rb–O | Rb–Au | K–Au | K–Ta | K–K | K–Rb | Rb–Rb |
| --- | --- | --- | --- | --- | --- | --- | --- | --- | --- | --- |
| 0.25 | 0.83 | 0.59 | 0.87 | 0.88 | 0.89 | 0.85 | 0.83 | 0.86 | 0.84 | 0.85 |
| 0.30 | 0.80 | 0.52 | 0.85 | 0.88 | 0.83 | 0.72 | 0.61 | 0.76 | 0.71 | 0.70 |
| 0.35 | 0.70 | 0.40 | 0.76 | 0.84 | 0.60 | 0.33 | 0.19 | 0.50 | 0.38 | 0.36 |
| 0.40 | 0.53 | 0.27 | 0.47 | 0.67 | 0.18 | 0.05 | 0.03 | 0.14 | 0.07 | 0.07 |
| 0.45 | 0.36 | 0.19 | 0.14 | 0.30 | 0.05 | 0.03 | 0.02 | 0.02 | 0.01 | 0.01 |
| 0.50 | 0.31 | 0.18 | 0.05 | 0.09 | 0.06 | 0.08 | 0.03 | 0.01 | 0.01 | 0.01 |
| 0.55 | 0.41 | 0.32 | 0.10 | 0.08 | 0.19 | 0.26 | 0.04 | 0.02 | 0.07 | 0.01 |
| 0.60 | 0.60 | 0.57 | 0.37 | 0.24 | 0.35 | 0.38 | 0.05 | 0.13 | 0.36 | 0.07 |
| 0.65 | 0.75 | 0.77 | 0.70 | 0.59 | 0.41 | 0.42 | 0.07 | 0.48 | 0.70 | 0.35 |
| 0.70 | 0.81 | 0.82 | 0.83 | 0.80 | 0.45 | 0.45 | 0.20 | 0.75 | 0.84 | 0.70 |
| 0.75 | 0.79 | 0.80 | 0.86 | 0.86 | 0.50 | 0.50 | 0.55 | 0.85 | 0.89 | 0.85 |

| Pair | Mean ELF where the density is least |
| --- | --- |
| Ta–O | 0.27 |
| Au–O | 0.23 |
| K–O | 0.04 |
| Rb–O | 0.05 |
| Rb–Au | 0.04 |
| K–Au | 0.03 |
| K–Ta | 0.02 |
| K–K | 0.01 |
| K–Rb | 0.01 |
| Rb–Rb | 0.00 |

Its maxima above 0.6 that lie over 0.45 Å from every nucleus mark bonding pairs, lone pairs, or the closed outer shell of an anion or a cation. One this close to a heavy atom can lie inside its core. In a void with almost no density the function is unreliable. Those over 0.5 Å beyond the nearest atom's covalent radius aren't listed. This is the highest beside each site.

| Nearest site | ELF | Fractional position | Distance (Å) | Next nearest | Its distance (Å) |
| --- | --- | --- | --- | --- | --- |
| Rb4 | 0.90 | 0.883 0.817 0.400 | 0.77 | O30 | 2.18 |
| Rb3 | 0.90 | 0.683 0.400 0.971 | 0.78 | O19 | 2.34 |
| Rb2 | 0.90 | 0.650 0.267 0.700 | 0.76 | O17 | 2.42 |
| Rb1 | 0.90 | 0.350 0.750 0.329 | 0.79 | O7 | 2.23 |
| K3 | 0.88 | 0.017 0.067 0.643 | 0.67 | O31 | 2.25 |
| K1 | 0.88 | 0.233 0.500 0.071 | 0.65 | O6 | 2.21 |
| K2 | 0.88 | 0.650 0.850 0.114 | 0.69 | O3 | 2.29 |
| K4 | 0.88 | 0.267 0.117 0.386 | 0.66 | O25 | 2.35 |
| O1 | 0.88 | 0.517 0.683 0.171 | 0.60 | K2 | 1.97 |
| O25 | 0.87 | 0.183 0.000 0.500 | 0.56 | K4 | 2.03 |
| O15 | 0.87 | 0.167 0.650 0.671 | 0.60 | Ta12 | 1.86 |
| Ta6 | 0.87 | 0.983 0.917 0.886 | 0.51 | O16 | 1.79 |
| O4 | 0.87 | 0.817 0.417 0.357 | 0.64 | Ta5 | 1.68 |
| O6 | 0.87 | 0.067 0.333 0.043 | 0.60 | K1 | 1.95 |
| O16 | 0.87 | 0.200 0.017 0.000 | 0.62 | Ta3 | 1.75 |
| Ta1 | 0.87 | 0.400 0.850 0.814 | 0.49 | O18 | 1.64 |
| Ta5 | 0.87 | 0.750 0.450 0.429 | 0.55 | O4 | 1.77 |
| Ta10 | 0.87 | 0.233 0.517 0.500 | 0.49 | O33 | 1.68 |
| O28 | 0.87 | 0.517 0.667 0.671 | 0.64 | Ta7 | 1.68 |
| Ta4 | 0.87 | 0.483 0.517 0.300 | 0.51 | O10 | 1.64 |
| Ta12 | 0.87 | 0.133 0.750 0.629 | 0.57 | O34 | 1.90 |
| Ta11 | 0.87 | 0.800 0.167 0.414 | 0.48 | O17 | 1.69 |
| Ta9 | 0.87 | 0.100 0.133 0.100 | 0.48 | O16 | 1.74 |
| Ta3 | 0.87 | 0.200 0.917 0.057 | 0.50 | O16 | 1.82 |
| O31 | 0.87 | 0.933 0.050 0.771 | 0.57 | K3 | 1.94 |
| Ta7 | 0.87 | 0.517 0.567 0.714 | 0.51 | O28 | 1.77 |
| Ta2 | 0.87 | 0.667 0.250 0.214 | 0.52 | O4 | 1.72 |
| Ta8 | 0.87 | 0.883 0.167 0.929 | 0.48 | O6 | 1.66 |
| O3 | 0.86 | 0.817 0.917 0.043 | 0.63 | K2 | 2.06 |
| O30 | 0.86 | 0.717 0.650 0.386 | 0.56 | Rb4 | 2.08 |
| O19 | 0.86 | 0.583 0.383 0.100 | 0.63 | Rb3 | 2.11 |
| O13 | 0.86 | 0.800 0.300 0.843 | 0.60 | Ta8 | 2.17 |
| O20 | 0.86 | 0.950 0.683 0.957 | 0.62 | Rb3 | 2.08 |
| O27 | 0.86 | 0.483 0.233 0.371 | 0.60 | K4 | 2.06 |
| O14 | 0.86 | 0.533 0.350 0.829 | 0.60 | Au3 | 2.14 |
| O32 | 0.86 | 0.283 0.333 0.629 | 0.61 | K3 | 2.12 |
| O18 | 0.86 | 0.383 0.967 0.686 | 0.58 | Rb2 | 2.12 |
| O7 | 0.86 | 0.250 0.700 0.443 | 0.60 | Rb1 | 2.06 |
| O29 | 0.86 | 0.083 0.950 0.229 | 0.58 | Rb4 | 2.12 |
| O26 | 0.86 | 0.867 0.017 0.486 | 0.59 | Ta11 | 2.16 |
| O5 | 0.86 | 0.417 0.617 0.900 | 0.56 | K1 | 2.09 |
| O17 | 0.86 | 0.750 0.267 0.557 | 0.59 | Rb2 | 2.13 |
| O2 | 0.86 | 0.217 0.700 0.157 | 0.62 | Ta3 | 2.16 |
| O8 | 0.86 | 0.617 0.017 0.300 | 0.60 | Rb1 | 2.12 |
| O34 | 0.85 | 0.100 0.883 0.714 | 0.59 | Ta12 | 1.60 |
| O35 | 0.85 | 0.983 0.667 0.500 | 0.59 | Ta12 | 1.70 |
| O23 | 0.85 | 0.650 0.033 0.857 | 0.59 | Ta8 | 1.68 |
| O21 | 0.85 | 0.683 0.633 0.829 | 0.61 | Ta7 | 1.64 |
| O33 | 0.85 | 0.033 0.283 0.500 | 0.61 | Ta11 | 1.80 |
| O11 | 0.85 | 0.333 0.350 0.186 | 0.57 | Ta4 | 1.56 |
| O24 | 0.85 | 0.617 0.467 0.657 | 0.61 | Ta7 | 1.61 |
| O36 | 0.85 | 0.917 0.117 0.300 | 0.59 | Ta11 | 1.57 |
| O9 | 0.85 | 0.367 0.967 0.157 | 0.60 | Ta3 | 1.69 |
| O12 | 0.85 | 0.250 0.767 0.957 | 0.60 | Ta3 | 1.76 |
| O22 | 0.85 | 0.750 0.217 0.029 | 0.61 | Ta8 | 1.61 |
| O10 | 0.85 | 0.433 0.517 0.386 | 0.61 | Ta4 | 1.51 |
| Au2 | 0.65 | 0.017 0.483 0.743 | 0.51 | O15 | 1.73 |
| Au3 | 0.65 | 0.267 0.183 0.900 | 0.51 | O16 | 1.70 |
| Au1 | 0.65 | 0.000 0.500 0.257 | 0.52 | O4 | 1.73 |
| Au4 | 0.65 | 0.600 0.850 0.571 | 0.48 | O28 | 1.75 |

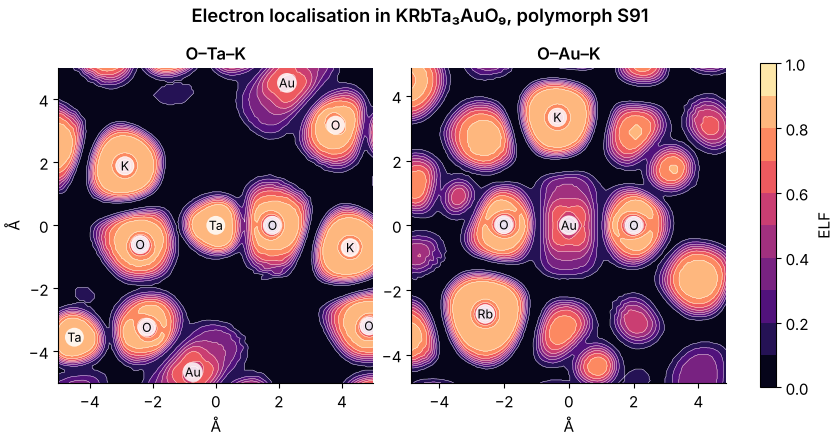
The electron localisation function of the valence electrons in planes through O–Ta–K and O–Au–K. Atoms within 0.35 Å of a plane are labelled, and values inside their cores mean nothing. Any specks or ragged edges where the density is low are numerical noise.

VASP averages an electron's electrostatic energy in the smooth density over a small sphere round each nucleus. Between atoms of one element, a lower energy tends to bind the core electrons more tightly. It isn't a core level, which also feels exchange and correlation, and the true shape of the atom's own shells inside its sphere. So calculated core levels can split by more or less. These are VASP's values in eV, with the atoms in order of atomic number.

```
 average (electrostatic) potential at core
       1-119.3547       2-120.2179       3-119.5206       4-119.8888       5-119.6013
       6-119.6515       7-119.5980       8-119.5863       9-119.8354      10-119.8136
      11-119.7594      12-119.9453      13-120.1827      14-120.2558      15-119.9152
      16-120.0072      17-119.6532      18-119.5783      19-119.5985      20-119.6576
      21-119.9283      22-119.6550      23-119.8616      24-119.9166      25-119.3182
      26-120.2320      27-119.2690      28-120.1903      29-119.6223      30-119.5157
      31-119.5274      32-119.6135      33-119.9389      34-119.7784      35-119.6574
      36-119.8583      37 -81.1193      38 -81.3385      39 -81.1338      40 -81.3718
      41 -55.9614      42 -55.8044      43 -55.6964      44 -55.8723      45 -97.0217
      46 -97.0145      47 -97.0840      48 -96.6362      49 -96.9076      50 -96.9582
      51 -97.0987      52 -97.0407      53 -97.0242      54 -96.9831      55 -97.0653
      56 -96.6487      57 -94.5346      58 -94.5651      59 -94.5630      60 -94.5977
```

| Site | Energy at the core (eV) | Below the element's mean (eV) | Madelung potential of the Bader charges (V) | Of the nominal charges (V) |
| --- | --- | --- | --- | --- |
| K1 | -81.119 | -0.12 | -8.69 | -12.40 |
| K2 | -81.338 | +0.10 | -8.53 | -12.10 |
| K3 | -81.134 | -0.11 | -8.72 | -12.55 |
| K4 | -81.372 | +0.13 | -8.49 | -12.18 |
| Rb1 | -55.961 | +0.13 | -8.35 | -12.35 |
| Rb2 | -55.804 | -0.03 | -8.65 | -12.44 |
| Rb3 | -55.696 | -0.14 | -8.70 | -12.39 |
| Rb4 | -55.872 | +0.04 | -8.41 | -12.40 |
| Ta1 | -97.022 | +0.06 | -29.96 | -49.14 |
| Ta2 | -97.014 | +0.06 | -30.15 | -49.22 |
| Ta3 | -97.084 | +0.13 | -30.33 | -50.90 |
| Ta4 | -96.636 | -0.32 | -29.78 | -50.26 |
| Ta5 | -96.908 | -0.05 | -30.37 | -49.56 |
| Ta6 | -96.958 | 0.00 | -30.13 | -49.10 |
| Ta7 | -97.099 | +0.14 | -30.35 | -50.81 |
| Ta8 | -97.041 | +0.08 | -29.90 | -49.83 |
| Ta9 | -97.024 | +0.07 | -29.96 | -48.94 |
| Ta10 | -96.983 | +0.03 | -30.04 | -49.27 |
| Ta11 | -97.065 | +0.11 | -30.31 | -51.04 |
| Ta12 | -96.649 | -0.31 | -30.36 | -50.89 |
| Au1 | -94.535 | -0.03 | -7.36 | -14.21 |
| Au2 | -94.565 | 0.00 | -7.43 | -14.20 |
| Au3 | -94.563 | 0.00 | -7.40 | -14.11 |
| Au4 | -94.598 | +0.03 | -7.40 | -14.15 |
| O1 | -119.355 | -0.41 | +13.68 | +21.70 |
| O2 | -120.218 | +0.45 | +12.67 | +21.25 |
| O3 | -119.521 | -0.24 | +17.66 | +29.11 |
| O4 | -119.889 | +0.12 | +14.48 | +26.05 |
| O5 | -119.601 | -0.16 | +16.24 | +26.84 |
| O6 | -119.651 | -0.11 | +16.21 | +27.74 |
| O7 | -119.598 | -0.17 | +16.02 | +27.30 |
| O8 | -119.586 | -0.18 | +16.20 | +26.37 |
| O9 | -119.835 | +0.07 | +15.95 | +26.63 |
| O10 | -119.814 | +0.05 | +15.93 | +27.41 |
| O11 | -119.759 | 0.00 | +16.05 | +27.56 |
| O12 | -119.945 | +0.18 | +16.03 | +27.30 |
| O13 | -120.183 | +0.42 | +12.54 | +21.82 |
| O14 | -120.256 | +0.49 | +12.56 | +21.49 |
| O15 | -119.915 | +0.15 | +14.65 | +26.58 |
| O16 | -120.007 | +0.24 | +14.85 | +26.81 |
| O17 | -119.653 | -0.11 | +15.88 | +26.83 |
| O18 | -119.578 | -0.19 | +15.91 | +27.17 |
| O19 | -119.599 | -0.17 | +16.13 | +27.48 |
| O20 | -119.658 | -0.11 | +15.96 | +27.11 |
| O21 | -119.928 | +0.16 | +15.77 | +27.11 |
| O22 | -119.655 | -0.11 | +15.97 | +27.02 |
| O23 | -119.862 | +0.10 | +15.96 | +27.28 |
| O24 | -119.917 | +0.15 | +15.75 | +26.85 |
| O25 | -119.318 | -0.45 | +13.69 | +21.38 |
| O26 | -120.232 | +0.47 | +12.57 | +21.06 |
| O27 | -119.269 | -0.50 | +17.09 | +28.07 |
| O28 | -120.190 | +0.43 | +15.10 | +26.99 |
| O29 | -119.622 | -0.14 | +16.31 | +26.56 |
| O30 | -119.516 | -0.25 | +16.07 | +27.38 |
| O31 | -119.527 | -0.24 | +16.09 | +27.45 |
| O32 | -119.614 | -0.15 | +16.19 | +26.75 |
| O33 | -119.939 | +0.17 | +16.00 | +27.13 |
| O34 | -119.778 | +0.01 | +15.77 | +27.62 |
| O35 | -119.657 | -0.11 | +15.59 | +27.25 |
| O36 | -119.858 | +0.09 | +15.99 | +26.74 |

The Madelung potentials are Ewald sums over point charges at the other nuclei. A higher one binds electrons more tightly, but it leaves out the atom's own charge and the shapes of its neighbours, so it need not follow small shifts. Their energy, E = ½ Σ qV, is -15.09 eV per atom with the Bader charges and -41.97 with the nominal ones.

## Thermal expansion and heat capacity of polymorph S91

The phonons here are calculated in the learned interatomic potential that was used for the structure search.

A harmonic crystal doesn't expand. A real one does because its frequencies change with strain, so that straining it can lower the phonons' free energy at the cost of some elastic energy. Two routes are taken. The first expands to first order about the static structure, which gives every direction. The second finds the least of the free energy over several volumes, which also gives the bulk modulus against temperature, but it keeps the static shape of the cell at each volume. Neither includes the change of frequency that the phonons' own amplitudes bring.

### Polymorph S91

The structure (P1, 60 atoms) was taken from DFT and relaxed again in the learned potential, since phonons need a structure at rest in the forces that are used. Its volume went from 15.633 to 15.594 Å³ per atom, a change of −0.3%, and the furthest that an atom moved within the cell was 0.039 Å. The conventional cell is then a = 9.653, b = 9.811 and c = 11.410 Å, with α = 99.9°, β = 91.3° and γ = 117.7°.

The force constants come from moving each of the 60 atoms of the primitive cell by ±0.02 Å along three axes, in a supercell of 2760 atoms whose shortest repeat is 37.3 Å. On a mesh of 8×8×6 wave vectors, which avoids Γ, the frequencies reach 28.70 THz and average 9.97 THz. The lowest is 0.19 THz, so none is imaginary.

The mesh's modes are spread as follows, per atom of the crystal. Each mode is divided among the elements by their shares of its kinetic energy.

| Frequency (THz) | All | O | K | Rb | Ta | Au |
| --- | --- | --- | --- | --- | --- | --- |
| 0.00 to 0.96 | 0.0227 | 0.0032 | 0.0007 | 0.0040 | 0.0115 | 0.0033 |
| 0.96 to 1.91 | 0.1646 | 0.0171 | 0.0048 | 0.0413 | 0.0619 | 0.0394 |
| 1.91 to 2.87 | 0.2695 | 0.0207 | 0.0134 | 0.0602 | 0.0830 | 0.0922 |
| 2.87 to 3.83 | 0.2723 | 0.0374 | 0.0775 | 0.0540 | 0.0727 | 0.0307 |
| 3.83 to 4.78 | 0.1891 | 0.0514 | 0.0373 | 0.0231 | 0.0622 | 0.0151 |
| 4.78 to 5.74 | 0.2082 | 0.0769 | 0.0268 | 0.0103 | 0.0863 | 0.0079 |
| 5.74 to 6.70 | 0.1861 | 0.0893 | 0.0267 | 0.0030 | 0.0656 | 0.0015 |
| 6.70 to 7.65 | 0.1814 | 0.1076 | 0.0084 | 0.0016 | 0.0625 | 0.0013 |
| 7.65 to 8.61 | 0.1454 | 0.1144 | 0.0017 | 0.0008 | 0.0270 | 0.0015 |
| 8.61 to 9.57 | 0.1684 | 0.1510 | 0.0014 | 0.0008 | 0.0142 | 0.0010 |
| 9.57 to 10.53 | 0.0832 | 0.0769 | 0.0004 | 0.0002 | 0.0049 | 0.0008 |
| 10.53 to 11.48 | 0.0951 | 0.0859 | 0.0002 | 0.0001 | 0.0073 | 0.0016 |
| 11.48 to 12.44 | 0.1244 | 0.1170 | 0.0002 | 0.0001 | 0.0058 | 0.0013 |
| 12.44 to 13.40 | 0.0562 | 0.0525 | 0.0000 | 0.0000 | 0.0033 | 0.0002 |
| 13.40 to 14.35 | 0.0167 | 0.0155 | 0.0000 | 0.0000 | 0.0011 | 0.0000 |
| 14.35 to 15.31 | 0.0496 | 0.0459 | 0.0001 | 0.0000 | 0.0034 | 0.0001 |
| 15.31 to 16.27 | 0.0898 | 0.0852 | 0.0001 | 0.0001 | 0.0042 | 0.0003 |
| 16.27 to 17.22 | 0.0609 | 0.0570 | 0.0000 | 0.0001 | 0.0036 | 0.0002 |
| 17.22 to 18.18 | 0.1023 | 0.0989 | 0.0000 | 0.0000 | 0.0032 | 0.0001 |
| 18.18 to 19.14 | 0.1164 | 0.1120 | 0.0001 | 0.0000 | 0.0039 | 0.0003 |
| 19.14 to 20.09 | 0.0980 | 0.0949 | 0.0000 | 0.0000 | 0.0022 | 0.0008 |
| 20.09 to 21.05 | 0.0102 | 0.0098 | 0.0000 | 0.0000 | 0.0002 | 0.0001 |
| 21.05 to 22.01 | 0.0173 | 0.0165 | 0.0000 | 0.0000 | 0.0008 | 0.0000 |
| 22.01 to 22.96 | 0.0230 | 0.0219 | 0.0000 | 0.0000 | 0.0011 | 0.0000 |
| 22.96 to 23.92 | 0.0361 | 0.0340 | 0.0000 | 0.0000 | 0.0020 | 0.0000 |
| 23.92 to 24.88 | 0.0280 | 0.0265 | 0.0000 | 0.0000 | 0.0014 | 0.0000 |
| 24.88 to 25.83 | 0.0448 | 0.0430 | 0.0000 | 0.0000 | 0.0017 | 0.0000 |
| 25.83 to 26.79 | 0.0391 | 0.0382 | 0.0000 | 0.0000 | 0.0008 | 0.0000 |
| 26.79 to 27.75 | 0.0648 | 0.0632 | 0.0000 | 0.0000 | 0.0014 | 0.0001 |
| 27.75 to 28.71 | 0.0366 | 0.0359 | 0.0000 | 0.0000 | 0.0007 | 0.0000 |

#### Heat capacity and entropy

With x = hν/kT, a mode adds k·x²eˣ/(eˣ − 1)² to the heat capacity, k[x/(eˣ − 1) − ln(1 − e⁻ˣ)] to the entropy, and hν/2 + kT ln(1 − e⁻ˣ) to the free energy. These are averaged over the mesh, and given per atom. The mean square frequency is 153.34 THz², which corresponds to a Debye temperature of (h/k)·√(5⟨ν²⟩/3) = 767 K.

| T (K) | Free energy (meV) | Energy (meV) | Entropy (k) | Cv (k) | Cv (J/(g K)) |
| --- | --- | --- | --- | --- | --- |
| 0 | 61.83 | 61.83 | 0.0000 | 0.0000 | 0.0000 |
| 30 | 61.74 | 62.06 | 0.1228 | 0.2705 | 0.0335 |
| 40 | 61.60 | 62.36 | 0.2224 | 0.4296 | 0.0531 |
| 50 | 61.36 | 62.80 | 0.3350 | 0.5841 | 0.0722 |
| 75 | 60.31 | 64.44 | 0.6394 | 0.9302 | 0.1150 |
| 100 | 58.60 | 66.76 | 0.9474 | 1.2157 | 0.1504 |
| 125 | 56.23 | 69.64 | 1.2448 | 1.4509 | 0.1794 |
| 150 | 53.25 | 72.99 | 1.5272 | 1.6474 | 0.2038 |
| 200 | 45.53 | 80.79 | 2.0458 | 1.9563 | 0.2420 |
| 250 | 35.70 | 89.73 | 2.5080 | 2.1836 | 0.2701 |
| 300 | 23.98 | 99.52 | 2.9217 | 2.3521 | 0.2909 |
| 350 | 10.58 | 109.94 | 3.2942 | 2.4781 | 0.3065 |
| 400 | −4.35 | 120.83 | 3.6317 | 2.5734 | 0.3183 |
| 450 | −20.67 | 132.08 | 3.9392 | 2.6463 | 0.3273 |
| 500 | −38.26 | 143.61 | 4.2210 | 2.7030 | 0.3343 |
| 600 | −76.85 | 167.27 | 4.7215 | 2.7833 | 0.3442 |
| 700 | −119.44 | 191.50 | 5.1548 | 2.8358 | 0.3507 |
| 800 | −165.54 | 216.10 | 5.5359 | 2.8716 | 0.3552 |
| 900 | −214.73 | 240.96 | 5.8757 | 2.8971 | 0.3583 |
| 1000 | −266.71 | 266.01 | 6.1819 | 2.9157 | 0.3606 |

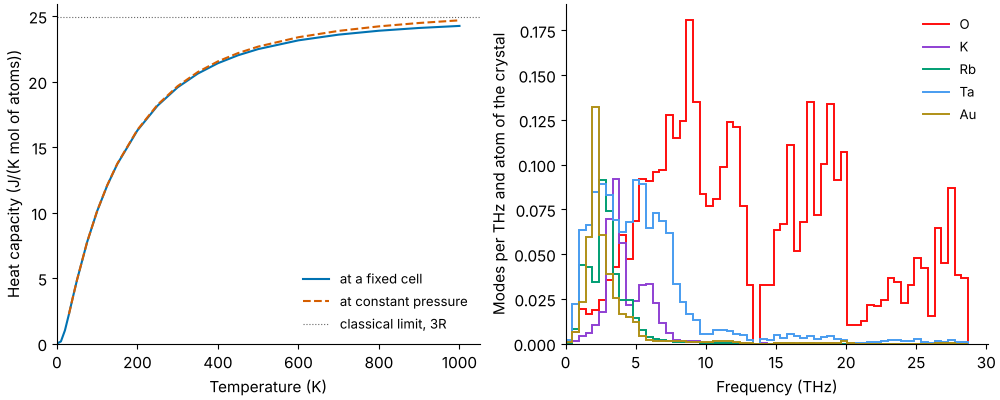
The lattice's heat capacity in S91 (left), and the density of the phonons from which it comes, divided among the elements by their shares of each mode's kinetic energy (right).

#### Stiffness

The cell was strained by ±0.6% in each of the six Voigt directions, with shears as engineering strains, and its atoms were relaxed each time. x, y and z are the Cartesian axes in which the conventional cell's unit vectors are a = (1.000, 0.000, 0.000), b = (−0.465, 0.885, 0.000), c = (−0.022, −0.207, 0.978). Stresses are in GPa, and positive in tension.

| Strain | xx | yy | zz | yz | xz | xy | Energy (meV/atom) | Largest shift (Å) |
| --- | --- | --- | --- | --- | --- | --- | --- | --- |
| +xx | 0.943 | 0.451 | 0.465 | 0.014 | −0.045 | 0.073 | 0.278 | 0.017 |
| −xx | −0.955 | −0.470 | −0.480 | −0.012 | 0.047 | −0.075 | 0.281 | 0.018 |
| +yy | 0.450 | 0.889 | 0.531 | −0.128 | −0.122 | 0.179 | 0.263 | 0.018 |
| −yy | −0.471 | −0.904 | −0.559 | 0.139 | 0.124 | −0.184 | 0.266 | 0.019 |
| +zz | 0.465 | 0.534 | 0.770 | 0.036 | −0.046 | 0.114 | 0.228 | 0.020 |
| −zz | −0.479 | −0.555 | −0.778 | −0.041 | 0.047 | −0.117 | 0.230 | 0.021 |
| +yz | 0.013 | −0.135 | 0.039 | 0.236 | 0.028 | −0.073 | 0.072 | 0.012 |
| −yz | −0.013 | 0.132 | −0.037 | −0.237 | −0.029 | 0.074 | 0.072 | 0.012 |
| +xz | −0.047 | −0.124 | −0.046 | 0.030 | 0.235 | 0.017 | 0.071 | 0.013 |
| −xz | 0.045 | 0.123 | 0.047 | −0.027 | −0.237 | −0.016 | 0.072 | 0.013 |
| +xy | 0.074 | 0.181 | 0.116 | −0.074 | 0.016 | 0.216 | 0.066 | 0.014 |
| −xy | −0.074 | −0.183 | −0.116 | 0.073 | −0.017 | −0.214 | 0.065 | 0.015 |

Each column of the stiffness is the difference between two such stresses over 0.012. So C₁₁ = (0.943 − (−0.955))/0.012 = 158.1 GPa. Making the matrix symmetric and giving it the relaxed structure's symmetry changes no entry by more than 0.1 GPa.

| C (GPa) | xx | yy | zz | yz | xz | xy |
| --- | --- | --- | --- | --- | --- | --- |
| xx | 158.1 | 76.8 | 78.7 | 2.2 | −7.7 | 12.4 |
| yy | 76.8 | 149.4 | 90.8 | −22.2 | −20.5 | 30.3 |
| zz | 78.7 | 90.8 | 129.0 | 6.4 | −7.8 | 19.3 |
| yz | 2.2 | −22.2 | 6.4 | 39.5 | 4.7 | −12.2 |
| xz | −7.7 | −20.5 | −7.8 | 4.7 | 39.4 | 2.8 |
| xy | 12.4 | 30.3 | 19.3 | −12.2 | 2.8 | 35.8 |

Its least eigenvalue is 19.6 GPa, so it resists every strain. Its inverse is the compliance S, and one over the sum of S's upper left nine entries is the static bulk modulus under even pressure, 84.9 GPa.

#### Grüneisen parameters

The force constants were calculated again in each of the twelve strained cells. A mode with eigenvector e and angular frequency ω then has γᵢ = −⟨e|∂D/∂εᵢ|e⟩/(2ω²) = −∂ln ω/∂εᵢ, where D is the dynamical matrix, and its volume parameter is the mean of γ along x, y and z. The optical modes at Γ are these. Modes within 0.005 THz share their mean. No separate long-range electric term is added to the phonons, so the splitting of longitudinal from transverse optical modes is missing at Γ and rough near it.

| Mode | THz | Mostly | γ xx | γ yy | γ zz | γ volume |
| --- | --- | --- | --- | --- | --- | --- |
| 4 | 0.97 | Rb 57% | −5.45 | −5.25 | −8.31 | −6.34 |
| 5 | 1.17 | Ta 42% | −2.88 | −2.55 | −3.57 | −3.00 |
| 6 | 1.28 | Ta 40% | −3.13 | −2.15 | −3.07 | −2.78 |
| 7 | 1.31 | Ta 44% | −3.38 | −2.81 | −3.94 | −3.38 |
| 8 | 1.55 | Ta 57% | −1.05 | −1.07 | −1.20 | −1.11 |
| 9 | 1.74 | Ta 35% | 0.10 | 0.88 | −0.96 | 0.01 |
| 10 | 1.76 | Rb 37% | −0.31 | 1.14 | 0.55 | 0.46 |
| 11 | 1.93 | Au 59% | 0.23 | 0.23 | 0.06 | 0.18 |
| 12 | 1.97 | Au 56% | 0.62 | 1.42 | 0.50 | 0.85 |
| 13 | 2.00 | Au 62% | 0.95 | 1.03 | 0.88 | 0.95 |
| 14 | 2.07 | Au 61% | 0.86 | 1.06 | 0.81 | 0.91 |
| 15 | 2.12 | Au 56% | 1.00 | 0.50 | 0.89 | 0.80 |
| 16 | 2.18 | Au 48% | 0.70 | 0.68 | 0.41 | 0.60 |
| 17 | 2.26 | Ta 36% | 0.06 | 1.20 | 0.24 | 0.50 |
| 18 | 2.34 | Au 45% | 0.70 | 0.63 | 0.67 | 0.67 |
| 19 | 2.40 | Rb 43% | 1.34 | 2.16 | 0.87 | 1.46 |
| 20 | 2.45 | Au 42% | 0.73 | 0.66 | 0.73 | 0.71 |
| 21 | 2.51 | Ta 47% | 0.41 | 0.55 | 0.45 | 0.47 |
| 22 | 2.54 | Ta 53% | 0.38 | 0.83 | 0.53 | 0.58 |
| 23 | 2.57 | Ta 38% | 0.63 | 0.60 | 0.59 | 0.61 |
| 24 | 2.63 | Rb 35% | 0.88 | 1.07 | 0.62 | 0.86 |
| 25 | 2.70 | Rb 44% | −0.16 | 0.37 | 0.20 | 0.14 |
| 26 | 2.77 | Rb 52% | 0.81 | 0.76 | 0.70 | 0.76 |
| 27 | 2.82 | Rb 35% | 0.29 | 1.02 | 0.67 | 0.66 |
| 28 | 2.85 | Rb 38% | 0.11 | 0.66 | 0.60 | 0.46 |
| 29 | 2.89 | Rb 33% | 1.37 | 1.47 | 0.85 | 1.23 |
| 30 | 2.97 | K 31% | 1.04 | 1.27 | 0.99 | 1.10 |
| 31 | 2.99 | Ta 25% | 0.84 | 0.93 | 1.02 | 0.93 |
| 32 | 3.03 | Ta 35% | 2.04 | 1.24 | 1.52 | 1.60 |
| 33 | 3.10 | Rb 32% | 1.16 | 1.36 | 1.19 | 1.23 |
| 34 | 3.13 | Rb 32% | 1.11 | 1.89 | 0.88 | 1.29 |
| 35 | 3.17 | Ta 32% | 0.82 | 1.32 | 0.82 | 0.99 |
| 36 | 3.31 | Ta 44% | 1.01 | 1.34 | 1.21 | 1.19 |
| 37 | 3.39 | K 50% | 1.40 | 0.77 | 1.76 | 1.31 |
| 38 | 3.43 | K 38% | 1.10 | 1.32 | 0.82 | 1.08 |
| 39 | 3.58 | K 42% | 1.75 | 1.73 | 1.00 | 1.49 |
| 40 | 3.64 | Ta 39% | 1.30 | 1.51 | 1.21 | 1.34 |
| 41 | 3.67 | Rb 29% | 0.42 | 1.16 | 0.73 | 0.77 |
| 42 | 3.70 | Ta 36% | 2.15 | 1.60 | 1.13 | 1.62 |
| 43 | 3.76 | Ta 24% | 0.91 | 1.56 | 0.55 | 1.00 |
| 44 | 3.81 | Ta 30% | 0.75 | 1.08 | 0.38 | 0.74 |
| 45 | 3.83 | K 47% | 2.00 | 2.02 | 1.55 | 1.86 |
| 46 | 3.87 | K 31% | 1.33 | 1.82 | 1.39 | 1.51 |
| 47 | 4.04 | K 25% | 0.43 | 0.88 | 1.31 | 0.88 |
| 48 | 4.09 | O 29% | 0.11 | 1.05 | 1.19 | 0.79 |
| 49 | 4.21 | Ta 34% | 1.30 | 1.80 | 1.20 | 1.43 |
| 50 | 4.32 | O 38% | 0.39 | 0.38 | 0.29 | 0.35 |
| 51 | 4.35 | Ta 32% | 1.10 | 1.40 | 0.84 | 1.11 |
| 52 | 4.51 | O 36% | 1.12 | 1.26 | 1.20 | 1.19 |
| 53 | 4.57 | O 38% | 0.86 | 0.79 | 0.46 | 0.70 |
| 54 | 4.60 | Ta 39% | 1.95 | 2.17 | 1.29 | 1.80 |
| 55 | 4.75 | Ta 51% | 1.30 | 1.17 | 0.80 | 1.09 |
| 56 | 4.83 | Ta 48% | 1.46 | 1.52 | 0.80 | 1.26 |
| 57 | 4.88 | Ta 43% | 1.19 | 1.55 | 1.26 | 1.34 |
| 58 | 5.02 | Ta 43% | 1.12 | 1.29 | 0.92 | 1.11 |
| 59 | 5.07 | Ta 45% | 0.83 | 1.25 | 0.87 | 0.98 |
| 60 | 5.15 | Ta 49% | 0.66 | 1.36 | 0.62 | 0.88 |
| 61 | 5.18 | O 43% | 0.42 | 0.55 | 0.67 | 0.55 |
| 62 | 5.44 | Ta 41% | 0.72 | 0.80 | 0.33 | 0.61 |
| 63 | 5.50 | O 67% | −0.29 | −0.33 | −0.73 | −0.45 |
| 64 | 5.55 | O 44% | 0.54 | 1.03 | 0.02 | 0.53 |
| 65 | 5.61 | O 41% | 0.87 | 0.91 | 0.25 | 0.67 |
| 66 | 5.65 | Ta 39% | 0.40 | 0.89 | 0.53 | 0.61 |
| 67 | 5.70 | O 41% | 0.65 | 0.80 | 0.17 | 0.54 |
| 68 | 5.76 | O 55% | 0.09 | 0.58 | 0.18 | 0.28 |
| 69 | 5.81 | O 46% | 0.37 | 0.86 | 0.27 | 0.50 |
| 70 | 5.90 | Ta 48% | 0.44 | 0.50 | 0.29 | 0.41 |
| 71 | 5.97 | Ta 36% | 0.72 | 1.24 | 0.70 | 0.89 |
| 72 | 6.01 | O 55% | 0.46 | 0.40 | 0.54 | 0.47 |
| 73 | 6.12 | O 54% | 0.13 | 0.85 | 0.48 | 0.49 |
| 74 | 6.24 | O 48% | 0.06 | 1.21 | 0.78 | 0.68 |
| 75 | 6.27 | O 46% | 0.38 | 0.90 | 0.71 | 0.66 |
| 76 | 6.35 | Ta 46% | 0.89 | 1.06 | 1.06 | 1.01 |
| 77 | 6.41 | O 59% | 0.20 | 0.49 | 0.39 | 0.36 |
| 78 | 6.48 | O 53% | 0.65 | 1.47 | 0.90 | 1.01 |
| 79 | 6.52 | O 51% | 0.50 | 0.74 | 0.95 | 0.73 |
| 80 | 6.62 | O 48% | 0.45 | 0.67 | 0.74 | 0.62 |
| 81 | 6.82 | O 61% | 0.49 | 0.52 | 0.41 | 0.47 |
| 82 | 6.95 | O 76% | −0.15 | 0.21 | −0.35 | −0.09 |
| 83 | 6.97 | O 54% | 0.19 | 0.46 | 0.38 | 0.34 |
| 84 | 7.04 | O 54% | 0.20 | 0.66 | 0.06 | 0.31 |
| 85 | 7.08 | O 68% | −0.09 | 0.09 | 0.08 | 0.03 |
| 86 | 7.13 | O 49% | 0.34 | 0.27 | 0.45 | 0.35 |
| 87 | 7.36 | O 62% | 0.43 | 0.40 | 0.62 | 0.48 |
| 88 | 7.39 | O 53% | 0.50 | 0.24 | 0.01 | 0.25 |
| 89 | 7.49 | O 78% | 0.46 | 0.23 | 0.55 | 0.41 |
| 90 | 7.58 | O 61% | 0.66 | 0.40 | 0.56 | 0.54 |
| 91 | 7.74 | O 87% | 0.02 | 0.25 | 0.15 | 0.14 |
| 92 | 7.90 | O 54% | −0.42 | 0.52 | 0.39 | 0.16 |
| 93 | 8.02 | O 82% | 0.25 | 0.33 | 0.31 | 0.30 |
| 94 | 8.10 | O 84% | 0.10 | 0.26 | 0.08 | 0.15 |
| 95 | 8.13 | O 80% | −0.01 | 0.47 | 0.44 | 0.30 |
| 96 | 8.16 | O 78% | 0.09 | 0.50 | 0.04 | 0.21 |
| 97 | 8.32 | O 75% | 0.30 | 0.42 | 0.20 | 0.31 |
| 98 | 8.43 | O 80% | 0.32 | 0.09 | 0.02 | 0.15 |
| 99 | 8.63 | O 85% | 0.26 | 0.39 | 0.12 | 0.26 |
| 100 | 8.71 | O 90% | −0.20 | 0.23 | −0.03 | 0.00 |
| 101 | 8.86 | O 94% | −0.20 | 0.16 | 0.02 | −0.01 |
| 102 | 8.93 | O 89% | 0.30 | 0.39 | 0.07 | 0.25 |
| 103 | 8.96 | O 89% | 0.36 | 0.39 | 0.27 | 0.34 |
| 104 | 9.08 | O 87% | 0.41 | 0.54 | 0.40 | 0.45 |
| 105 | 9.15 | O 91% | 0.51 | 0.33 | 0.16 | 0.33 |
| 106 | 9.16 | O 87% | 0.27 | 0.45 | 0.43 | 0.39 |
| 107 | 9.21 | O 90% | 0.10 | 0.29 | 0.21 | 0.20 |
| 108 | 9.28 | O 89% | 0.57 | 0.56 | 0.37 | 0.50 |
| 109 | 9.46 | O 89% | 0.09 | 0.46 | 0.22 | 0.26 |
| 110 | 9.58 | O 90% | −0.17 | 0.26 | 0.21 | 0.10 |
| 111 | 9.89 | O 94% | 0.37 | 0.42 | 0.71 | 0.50 |
| 112 | 10.22 | O 95% | 0.70 | 0.81 | 0.67 | 0.72 |
| 113 | 10.49 | O 88% | 0.52 | 1.39 | 0.71 | 0.87 |
| 114 | 10.61 | O 94% | 0.24 | 0.27 | 0.25 | 0.26 |
| 115 | 10.71 | O 89% | 0.37 | 0.86 | 0.59 | 0.60 |
| 116 | 10.78 | O 92% | 0.83 | 0.74 | 0.40 | 0.66 |
| 117 | 10.95 | O 86% | 0.65 | 1.17 | 0.95 | 0.93 |
| 118 | 11.24 | O 94% | 0.69 | 0.59 | 0.30 | 0.53 |
| 119 | 11.34 | O 88% | 0.40 | 1.40 | 0.95 | 0.92 |
| 120 | 11.41 | O 95% | 0.63 | 0.40 | 0.04 | 0.36 |
| 121 | 11.63 | O 91% | 0.63 | 0.73 | 0.48 | 0.62 |
| 122 | 11.70 | O 95% | 0.58 | 0.48 | 0.41 | 0.49 |
| 123 | 11.86 | O 95% | 0.53 | 0.60 | 0.42 | 0.52 |
| 124 | 12.11 | O 96% | 0.97 | 0.95 | 0.91 | 0.94 |
| 125 | 12.17 | O 92% | 1.02 | 0.77 | 0.58 | 0.79 |
| 126 | 12.22 | O 95% | 0.86 | 0.90 | 0.95 | 0.91 |
| 127 | 12.32 | O 96% | 1.05 | 0.75 | 0.57 | 0.79 |
| 128 | 12.64 | O 93% | 0.92 | 1.04 | 1.65 | 1.20 |
| 129 | 12.80 | O 94% | 0.72 | 0.95 | 1.90 | 1.19 |
| 130 | 12.92 | O 94% | 1.03 | 1.22 | 2.10 | 1.45 |
| 131 | 14.04 | O 93% | 0.72 | 0.85 | 1.71 | 1.09 |
| 132 | 14.45 | O 94% | 0.77 | 0.90 | 1.54 | 1.07 |
| 133 | 14.97 | O 93% | 1.03 | 0.78 | 1.07 | 0.96 |
| 134 | 15.20 | O 90% | 1.02 | 0.99 | 1.07 | 1.03 |
| 135 | 15.49 | O 95% | 1.00 | 1.18 | 0.84 | 1.00 |
| 136 | 15.58 | O 95% | 1.04 | 1.14 | 0.90 | 1.03 |
| 137 | 15.93 | O 95% | 1.07 | 0.89 | 0.62 | 0.86 |
| 138 | 15.98 | O 96% | 1.04 | 0.88 | 0.57 | 0.83 |
| 139 | 16.09 | O 94% | 1.02 | 0.96 | 0.65 | 0.88 |
| 140 | 16.22 | O 91% | 1.13 | 1.16 | 0.87 | 1.05 |
| 141 | 16.32 | O 93% | 1.15 | 0.98 | 0.81 | 0.98 |
| 142 | 16.77 | O 95% | 1.17 | 1.10 | 0.94 | 1.07 |
| 143 | 17.06 | O 95% | 1.24 | 1.05 | 1.07 | 1.12 |
| 144 | 17.25 | O 97% | 1.12 | 1.01 | 1.04 | 1.06 |
| 145 | 17.31 | O 97% | 1.41 | 1.06 | 1.06 | 1.18 |
| 146 | 17.38 | O 97% | 1.23 | 0.91 | 1.05 | 1.06 |
| 147 | 17.44 | O 97% | 1.09 | 0.83 | 1.05 | 0.99 |
| 148 | 17.60 | O 97% | 1.25 | 0.78 | 1.08 | 1.04 |
| 149 | 17.96 | O 97% | 1.26 | 0.92 | 0.98 | 1.06 |
| 150 | 18.18 | O 95% | 1.32 | 0.83 | 0.83 | 0.99 |
| 151 | 18.29 | O 97% | 1.27 | 0.85 | 0.77 | 0.96 |
| 152 | 18.38 | O 96% | 0.96 | 0.60 | 0.66 | 0.74 |
| 153 | 18.59 | O 97% | 1.25 | 0.87 | 1.08 | 1.07 |
| 154 | 18.73 | O 97% | 0.93 | 1.40 | 0.88 | 1.07 |
| 155 | 18.86 | O 97% | 0.85 | 0.96 | 0.69 | 0.83 |
| 156 | 18.94 | O 95% | 1.09 | 0.83 | 0.92 | 0.95 |
| 157 | 19.15 | O 96% | 1.20 | 0.89 | 1.02 | 1.04 |
| 158 | 19.36 | O 97% | 1.17 | 0.87 | 0.92 | 0.99 |
| 159 | 19.42 | O 97% | 0.80 | 1.47 | 0.97 | 1.08 |
| 160 | 19.63 | O 96% | 1.68 | 1.29 | 1.51 | 1.49 |
| 161 | 19.75 | O 96% | 1.62 | 1.17 | 1.43 | 1.41 |
| 162 | 19.96 | O 97% | 0.95 | 1.66 | 1.04 | 1.22 |
| 163 | 20.05 | O 97% | 0.91 | 1.65 | 1.03 | 1.19 |
| 164 | 22.07 | O 95% | 0.76 | 1.12 | 0.74 | 0.87 |
| 165 | 22.37 | O 95% | 0.73 | 1.12 | 0.74 | 0.87 |
| 166 | 22.67 | O 96% | 0.94 | 1.34 | 1.01 | 1.10 |
| 167 | 23.30 | O 94% | 0.75 | 1.11 | 0.78 | 0.88 |
| 168 | 23.63 | O 94% | 0.75 | 1.11 | 0.87 | 0.91 |
| 169 | 24.52 | O 96% | 0.63 | 0.96 | 0.72 | 0.77 |
| 170 | 25.07 | O 94% | 0.40 | 0.82 | 0.63 | 0.62 |
| 171 | 25.19 | O 95% | 0.47 | 0.76 | 0.60 | 0.61 |
| 172 | 25.78 | O 99% | 1.01 | 0.67 | 0.82 | 0.83 |
| 173 | 26.32 | O 99% | 0.97 | 0.61 | 0.74 | 0.78 |
| 174 | 26.66 | O 98% | 0.92 | 0.72 | 0.77 | 0.80 |
| 175 | 26.88 | O 98% | 0.93 | 0.68 | 0.81 | 0.80 |
| 176 | 27.18 | O 97% | 0.71 | 0.79 | 0.75 | 0.75 |
| 177 | 27.39 | O 97% | 0.79 | 0.80 | 0.80 | 0.79 |
| 178 | 27.75 | O 98% | 0.98 | 0.81 | 0.87 | 0.89 |
| 179 | 28.18 | O 98% | 0.89 | 0.70 | 0.83 | 0.81 |
| 180 | 28.59 | O 98% | 0.87 | 0.55 | 0.77 | 0.73 |

Over the whole mesh, with the branches numbered by frequency at each wave vector:

| Branch | Range (THz) | Mean γ | Its standard deviation | Heat capacity at 300 K (k) | Mostly |
| --- | --- | --- | --- | --- | --- |
| 1 | 0.19 to 1.05 | −3.16 | 1.87 | 0.999 | Ta 50% |
| 2 | 0.26 to 1.20 | −2.50 | 1.83 | 0.998 | Ta 45% |
| 3 | 0.42 to 1.27 | −2.96 | 1.98 | 0.998 | Ta 39% |
| 4 | 0.96 to 1.34 | −2.37 | 1.27 | 0.997 | Ta 42% |
| 5 | 1.10 to 1.44 | −1.55 | 0.91 | 0.996 | Ta 43% |
| 6 | 1.25 to 1.53 | −1.14 | 0.78 | 0.996 | Ta 40% |
| 7 | 1.30 to 1.62 | −0.52 | 0.63 | 0.995 | Ta 41% |
| 8 | 1.45 to 1.71 | −0.15 | 0.39 | 0.994 | Ta 40% |
| 9 | 1.60 to 1.83 | 0.20 | 0.30 | 0.994 | Ta 33% |
| 10 | 1.68 to 1.90 | 0.27 | 0.24 | 0.993 | Ta 34% |
| 11 | 1.77 to 1.94 | 0.46 | 0.19 | 0.993 | Au 44% |
| 12 | 1.86 to 2.00 | 0.51 | 0.20 | 0.992 | Au 51% |
| 13 | 1.91 to 2.09 | 0.58 | 0.20 | 0.992 | Au 53% |
| 14 | 1.97 to 2.13 | 0.65 | 0.22 | 0.991 | Au 56% |
| 15 | 2.04 to 2.17 | 0.62 | 0.20 | 0.991 | Au 53% |
| 16 | 2.08 to 2.27 | 0.60 | 0.17 | 0.990 | Au 45% |
| 17 | 2.15 to 2.31 | 0.60 | 0.16 | 0.989 | Au 43% |
| 18 | 2.22 to 2.36 | 0.63 | 0.19 | 0.989 | Au 40% |
| 19 | 2.29 to 2.42 | 0.68 | 0.23 | 0.988 | Au 39% |
| 20 | 2.33 to 2.48 | 0.75 | 0.19 | 0.988 | Ta 34% |
| 21 | 2.38 to 2.58 | 0.76 | 0.18 | 0.987 | Ta 38% |
| 22 | 2.44 to 2.60 | 0.83 | 0.24 | 0.987 | Ta 36% |
| 23 | 2.53 to 2.67 | 1.00 | 0.28 | 0.986 | Rb 35% |
| 24 | 2.56 to 2.71 | 0.99 | 0.22 | 0.985 | Rb 36% |
| 25 | 2.62 to 2.76 | 0.93 | 0.16 | 0.985 | Rb 38% |
| 26 | 2.71 to 2.85 | 0.90 | 0.17 | 0.984 | Rb 37% |
| 27 | 2.77 to 2.88 | 0.85 | 0.22 | 0.983 | Rb 37% |
| 28 | 2.82 to 2.94 | 0.88 | 0.23 | 0.983 | Rb 35% |
| 29 | 2.89 to 2.99 | 0.99 | 0.20 | 0.982 | Rb 33% |
| 30 | 2.93 to 3.04 | 1.05 | 0.23 | 0.981 | Rb 29% |
| 31 | 2.97 to 3.09 | 1.18 | 0.26 | 0.981 | Ta 26% |
| 32 | 3.00 to 3.13 | 1.18 | 0.30 | 0.980 | K 26% |
| 33 | 3.07 to 3.19 | 1.17 | 0.27 | 0.979 | K 29% |
| 34 | 3.10 to 3.25 | 1.20 | 0.22 | 0.979 | K 28% |
| 35 | 3.15 to 3.32 | 1.05 | 0.26 | 0.978 | Ta 29% |
| 36 | 3.23 to 3.37 | 1.14 | 0.24 | 0.977 | Ta 30% |
| 37 | 3.30 to 3.43 | 1.18 | 0.29 | 0.976 | K 28% |
| 38 | 3.38 to 3.52 | 1.22 | 0.35 | 0.975 | K 31% |
| 39 | 3.43 to 3.59 | 1.22 | 0.33 | 0.974 | K 32% |
| 40 | 3.48 to 3.65 | 1.26 | 0.30 | 0.973 | K 32% |
| 41 | 3.57 to 3.71 | 1.27 | 0.37 | 0.972 | K 35% |
| 42 | 3.60 to 3.78 | 1.41 | 0.28 | 0.971 | K 38% |
| 43 | 3.70 to 3.82 | 1.44 | 0.31 | 0.970 | K 38% |
| 44 | 3.75 to 3.91 | 1.26 | 0.34 | 0.970 | K 38% |
| 45 | 3.81 to 3.96 | 1.26 | 0.47 | 0.969 | K 39% |
| 46 | 3.87 to 4.01 | 0.78 | 0.45 | 0.968 | K 30% |
| 47 | 3.91 to 4.10 | 0.79 | 0.40 | 0.966 | O 31% |
| 48 | 3.96 to 4.17 | 0.94 | 0.40 | 0.965 | Ta 31% |
| 49 | 4.09 to 4.25 | 0.81 | 0.39 | 0.964 | Ta 33% |
| 50 | 4.17 to 4.36 | 0.93 | 0.34 | 0.962 | Ta 32% |
| 51 | 4.27 to 4.43 | 1.03 | 0.27 | 0.961 | Ta 34% |
| 52 | 4.33 to 4.54 | 1.14 | 0.30 | 0.959 | Ta 36% |
| 53 | 4.43 to 4.64 | 1.18 | 0.20 | 0.957 | Ta 39% |
| 54 | 4.52 to 4.74 | 1.12 | 0.23 | 0.956 | Ta 39% |
| 55 | 4.62 to 4.83 | 1.04 | 0.21 | 0.954 | Ta 43% |
| 56 | 4.71 to 4.89 | 1.00 | 0.24 | 0.952 | Ta 44% |
| 57 | 4.81 to 4.99 | 0.95 | 0.21 | 0.950 | Ta 44% |
| 58 | 4.87 to 5.05 | 0.90 | 0.18 | 0.949 | Ta 44% |
| 59 | 4.96 to 5.15 | 0.82 | 0.21 | 0.947 | Ta 44% |
| 60 | 5.06 to 5.22 | 0.72 | 0.20 | 0.945 | Ta 44% |
| 61 | 5.14 to 5.28 | 0.62 | 0.21 | 0.944 | Ta 43% |
| 62 | 5.23 to 5.44 | 0.64 | 0.29 | 0.942 | Ta 42% |
| 63 | 5.32 to 5.49 | 0.43 | 0.27 | 0.940 | O 43% |
| 64 | 5.36 to 5.55 | 0.46 | 0.22 | 0.939 | O 43% |
| 65 | 5.45 to 5.61 | 0.69 | 0.24 | 0.937 | Ta 39% |
| 66 | 5.50 to 5.67 | 0.61 | 0.23 | 0.936 | O 41% |
| 67 | 5.55 to 5.75 | 0.63 | 0.28 | 0.934 | O 40% |
| 68 | 5.65 to 5.83 | 0.57 | 0.19 | 0.933 | O 43% |
| 69 | 5.76 to 5.91 | 0.71 | 0.18 | 0.931 | O 45% |
| 70 | 5.84 to 5.99 | 0.63 | 0.14 | 0.929 | O 47% |
| 71 | 5.92 to 6.08 | 0.62 | 0.19 | 0.927 | O 50% |
| 72 | 6.02 to 6.16 | 0.69 | 0.24 | 0.924 | O 48% |
| 73 | 6.10 to 6.26 | 0.65 | 0.16 | 0.923 | O 45% |
| 74 | 6.15 to 6.34 | 0.73 | 0.20 | 0.921 | O 46% |
| 75 | 6.24 to 6.47 | 0.63 | 0.23 | 0.918 | O 46% |
| 76 | 6.34 to 6.53 | 0.52 | 0.20 | 0.916 | O 50% |
| 77 | 6.40 to 6.70 | 0.47 | 0.19 | 0.914 | O 52% |
| 78 | 6.47 to 6.75 | 0.50 | 0.16 | 0.912 | O 51% |
| 79 | 6.54 to 6.82 | 0.52 | 0.17 | 0.910 | O 49% |
| 80 | 6.59 to 6.89 | 0.52 | 0.15 | 0.908 | O 48% |
| 81 | 6.70 to 6.97 | 0.45 | 0.15 | 0.906 | O 51% |
| 82 | 6.84 to 7.03 | 0.37 | 0.15 | 0.904 | O 55% |
| 83 | 6.91 to 7.08 | 0.39 | 0.16 | 0.902 | O 57% |
| 84 | 7.02 to 7.22 | 0.43 | 0.24 | 0.898 | O 60% |
| 85 | 7.08 to 7.34 | 0.24 | 0.13 | 0.895 | O 65% |
| 86 | 7.14 to 7.40 | 0.29 | 0.14 | 0.893 | O 58% |
| 87 | 7.32 to 7.51 | 0.29 | 0.11 | 0.891 | O 67% |
| 88 | 7.40 to 7.56 | 0.28 | 0.13 | 0.889 | O 68% |
| 89 | 7.45 to 7.65 | 0.34 | 0.11 | 0.887 | O 63% |
| 90 | 7.55 to 7.73 | 0.30 | 0.12 | 0.884 | O 67% |
| 91 | 7.68 to 7.88 | 0.17 | 0.10 | 0.881 | O 70% |
| 92 | 7.79 to 8.04 | 0.12 | 0.14 | 0.877 | O 76% |
| 93 | 7.89 to 8.10 | 0.28 | 0.12 | 0.874 | O 77% |
| 94 | 8.01 to 8.17 | 0.25 | 0.09 | 0.871 | O 79% |
| 95 | 8.11 to 8.21 | 0.20 | 0.08 | 0.869 | O 80% |
| 96 | 8.16 to 8.35 | 0.27 | 0.11 | 0.866 | O 79% |
| 97 | 8.30 to 8.45 | 0.26 | 0.08 | 0.863 | O 82% |
| 98 | 8.36 to 8.59 | 0.24 | 0.07 | 0.860 | O 85% |
| 99 | 8.49 to 8.70 | 0.29 | 0.09 | 0.856 | O 88% |
| 100 | 8.63 to 8.77 | 0.21 | 0.11 | 0.853 | O 90% |
| 101 | 8.71 to 8.87 | 0.21 | 0.09 | 0.850 | O 91% |
| 102 | 8.82 to 8.94 | 0.17 | 0.11 | 0.847 | O 91% |
| 103 | 8.91 to 9.03 | 0.23 | 0.12 | 0.845 | O 90% |
| 104 | 8.97 to 9.12 | 0.28 | 0.10 | 0.843 | O 90% |
| 105 | 9.02 to 9.22 | 0.29 | 0.08 | 0.840 | O 89% |
| 106 | 9.10 to 9.31 | 0.27 | 0.07 | 0.837 | O 89% |
| 107 | 9.22 to 9.43 | 0.28 | 0.06 | 0.834 | O 89% |
| 108 | 9.27 to 9.53 | 0.31 | 0.06 | 0.831 | O 89% |
| 109 | 9.41 to 9.79 | 0.30 | 0.07 | 0.825 | O 90% |
| 110 | 9.58 to 9.93 | 0.32 | 0.10 | 0.820 | O 92% |
| 111 | 9.82 to 10.12 | 0.53 | 0.09 | 0.813 | O 94% |
| 112 | 9.96 to 10.28 | 0.55 | 0.11 | 0.807 | O 94% |
| 113 | 10.27 to 10.56 | 0.70 | 0.15 | 0.799 | O 92% |
| 114 | 10.39 to 10.67 | 0.68 | 0.12 | 0.794 | O 90% |
| 115 | 10.61 to 10.82 | 0.64 | 0.10 | 0.788 | O 89% |
| 116 | 10.77 to 11.05 | 0.72 | 0.07 | 0.782 | O 89% |
| 117 | 10.95 to 11.18 | 0.64 | 0.12 | 0.775 | O 90% |
| 118 | 11.22 to 11.36 | 0.49 | 0.14 | 0.767 | O 92% |
| 119 | 11.30 to 11.48 | 0.66 | 0.15 | 0.763 | O 91% |
| 120 | 11.42 to 11.66 | 0.63 | 0.16 | 0.759 | O 92% |
| 121 | 11.55 to 11.73 | 0.60 | 0.11 | 0.755 | O 93% |
| 122 | 11.64 to 11.91 | 0.63 | 0.16 | 0.752 | O 94% |
| 123 | 11.84 to 12.04 | 0.48 | 0.11 | 0.746 | O 95% |
| 124 | 11.96 to 12.14 | 0.83 | 0.07 | 0.741 | O 94% |
| 125 | 12.10 to 12.25 | 0.78 | 0.12 | 0.736 | O 95% |
| 126 | 12.21 to 12.37 | 0.81 | 0.13 | 0.732 | O 95% |
| 127 | 12.30 to 12.56 | 0.94 | 0.12 | 0.727 | O 94% |
| 128 | 12.55 to 12.74 | 1.25 | 0.07 | 0.719 | O 93% |
| 129 | 12.77 to 12.93 | 1.20 | 0.03 | 0.711 | O 94% |
| 130 | 12.95 to 13.28 | 1.36 | 0.03 | 0.703 | O 93% |
| 131 | 14.05 to 14.31 | 1.03 | 0.03 | 0.664 | O 93% |
| 132 | 14.39 to 14.73 | 1.12 | 0.03 | 0.652 | O 94% |
| 133 | 14.92 to 15.02 | 0.97 | 0.01 | 0.633 | O 92% |
| 134 | 15.15 to 15.32 | 1.04 | 0.03 | 0.624 | O 92% |
| 135 | 15.49 to 15.57 | 1.00 | 0.08 | 0.613 | O 95% |
| 136 | 15.55 to 15.73 | 1.07 | 0.05 | 0.609 | O 95% |
| 137 | 15.89 to 15.98 | 0.86 | 0.07 | 0.598 | O 95% |
| 138 | 15.96 to 16.05 | 0.79 | 0.09 | 0.595 | O 95% |
| 139 | 16.04 to 16.12 | 0.82 | 0.06 | 0.592 | O 95% |
| 140 | 16.20 to 16.38 | 1.02 | 0.04 | 0.585 | O 92% |
| 141 | 16.34 to 16.77 | 1.06 | 0.03 | 0.575 | O 92% |
| 142 | 16.76 to 16.94 | 1.01 | 0.02 | 0.565 | O 94% |
| 143 | 16.94 to 17.15 | 1.11 | 0.03 | 0.557 | O 96% |
| 144 | 17.19 to 17.34 | 1.11 | 0.04 | 0.548 | O 97% |
| 145 | 17.27 to 17.45 | 1.09 | 0.04 | 0.545 | O 97% |
| 146 | 17.34 to 17.64 | 1.07 | 0.05 | 0.541 | O 97% |
| 147 | 17.45 to 17.78 | 1.04 | 0.05 | 0.536 | O 97% |
| 148 | 17.60 to 17.94 | 0.98 | 0.06 | 0.530 | O 97% |
| 149 | 17.97 to 18.17 | 1.05 | 0.05 | 0.520 | O 96% |
| 150 | 18.16 to 18.32 | 1.01 | 0.08 | 0.516 | O 96% |
| 151 | 18.30 to 18.45 | 0.85 | 0.08 | 0.510 | O 96% |
| 152 | 18.43 to 18.70 | 1.01 | 0.07 | 0.502 | O 96% |
| 153 | 18.58 to 18.74 | 1.04 | 0.05 | 0.499 | O 97% |
| 154 | 18.73 to 18.89 | 0.87 | 0.09 | 0.494 | O 96% |
| 155 | 18.85 to 18.95 | 0.96 | 0.07 | 0.491 | O 96% |
| 156 | 18.95 to 19.15 | 1.00 | 0.07 | 0.486 | O 96% |
| 157 | 19.09 to 19.39 | 1.05 | 0.04 | 0.481 | O 96% |
| 158 | 19.22 to 19.44 | 1.05 | 0.04 | 0.475 | O 97% |
| 159 | 19.42 to 19.66 | 1.36 | 0.13 | 0.468 | O 97% |
| 160 | 19.62 to 19.78 | 1.42 | 0.03 | 0.463 | O 97% |
| 161 | 19.72 to 19.97 | 1.26 | 0.09 | 0.459 | O 97% |
| 162 | 19.95 to 20.04 | 1.20 | 0.02 | 0.453 | O 97% |
| 163 | 20.05 to 21.89 | 0.92 | 0.11 | 0.425 | O 96% |
| 164 | 21.14 to 22.40 | 0.85 | 0.05 | 0.393 | O 95% |
| 165 | 22.09 to 22.85 | 0.90 | 0.08 | 0.373 | O 95% |
| 166 | 22.71 to 23.39 | 0.96 | 0.06 | 0.356 | O 95% |
| 167 | 23.24 to 23.92 | 0.81 | 0.05 | 0.343 | O 94% |
| 168 | 23.57 to 24.57 | 0.85 | 0.05 | 0.328 | O 94% |
| 169 | 24.52 to 24.99 | 0.71 | 0.03 | 0.312 | O 96% |
| 170 | 25.06 to 25.36 | 0.63 | 0.02 | 0.299 | O 95% |
| 171 | 25.19 to 25.79 | 0.68 | 0.06 | 0.293 | O 96% |
| 172 | 25.61 to 26.30 | 0.79 | 0.04 | 0.283 | O 98% |
| 173 | 26.30 to 26.73 | 0.79 | 0.03 | 0.268 | O 98% |
| 174 | 26.58 to 26.84 | 0.80 | 0.03 | 0.261 | O 98% |
| 175 | 26.87 to 27.27 | 0.82 | 0.03 | 0.253 | O 97% |
| 176 | 27.15 to 27.42 | 0.79 | 0.02 | 0.248 | O 97% |
| 177 | 27.37 to 27.63 | 0.82 | 0.02 | 0.244 | O 98% |
| 178 | 27.60 to 27.90 | 0.88 | 0.02 | 0.239 | O 98% |
| 179 | 28.10 to 28.30 | 0.81 | 0.02 | 0.229 | O 98% |
| 180 | 28.53 to 28.70 | 0.74 | 0.02 | 0.220 | O 98% |

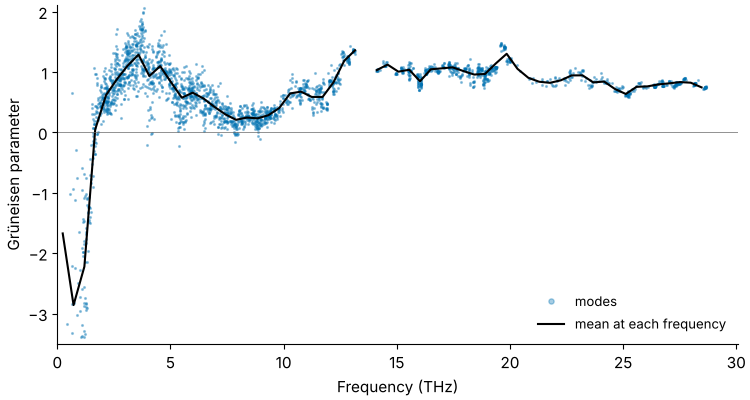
The volume Grüneisen parameters of 2,500 modes of S91 picked at random from the mesh, of which 17 lie outside the plot. A positive one softens as the crystal swells. Modes with a negative one hold 6.1% of the heat capacity at 300 K.

#### Expansion to first order

Warming at a fixed cell builds up a thermal pressure, positive in compression, whose slope with temperature is Σ c·γᵢ/V over the modes, where c is a mode's heat capacity. Letting the cell yield turns that into α = S·Σ c·γ/V. At 300 K, Cv = 2.3521 k per atom and V = 15.594 Å³ per atom, so Cv/V = 2.0825 MPa/K.

| Direction | γ, weighted by heat capacity | Thermal pressure's slope (MPa/K) | α (10⁻⁶/K) |
| --- | --- | --- | --- |
| xx | 0.554 | 1.155 | 2.57 |
| yy | 0.741 | 1.543 | 12.35 |
| zz | 0.504 | 1.049 | 2.52 |
| yz | −0.140 | −0.293 | −9.60 |
| xz | 0.026 | 0.055 | 11.62 |
| xy | −0.109 | −0.227 | −23.21 |

The first three add up to a volume coefficient of 17.4×10⁻⁶/K, and the shears are engineering strains. The tensor's principal values are −5.9, 0.7, 22.7×10⁻⁶/K. Zero-point motion alone swells the static cell by 0.52% in volume. The heat capacity at constant pressure adds T·V·α·C·α, which is 0.0113 k per atom at 300 K.

| T (K) | γ = αBV/Cv | α along a (10⁻⁶/K) | along b | along c | α volume | Volume over the static one (%) | Cp (J/(K mol of atoms)) |
| --- | --- | --- | --- | --- | --- | --- | --- |
| 30 | 0.391 | −0.32 | 4.78 | −0.79 | 1.10 | 0.518 | 2.250 |
| 40 | 0.596 | −0.13 | 6.93 | −0.42 | 2.67 | 0.520 | 3.573 |
| 50 | 0.688 | 0.08 | 8.77 | 0.01 | 4.19 | 0.523 | 4.859 |
| 75 | 0.745 | 0.49 | 12.17 | 0.96 | 7.22 | 0.538 | 7.741 |
| 100 | 0.740 | 0.78 | 14.40 | 1.69 | 9.39 | 0.559 | 10.122 |
| 125 | 0.731 | 1.03 | 15.92 | 2.28 | 11.05 | 0.584 | 12.084 |
| 150 | 0.723 | 1.28 | 17.00 | 2.77 | 12.43 | 0.614 | 13.727 |
| 200 | 0.716 | 1.77 | 18.40 | 3.54 | 14.60 | 0.681 | 16.315 |
| 250 | 0.713 | 2.21 | 19.25 | 4.10 | 16.22 | 0.759 | 18.226 |
| 300 | 0.711 | 2.56 | 19.79 | 4.51 | 17.43 | 0.843 | 19.651 |
| 350 | 0.710 | 2.84 | 20.16 | 4.82 | 18.34 | 0.933 | 20.722 |
| 400 | 0.709 | 3.06 | 20.42 | 5.05 | 19.02 | 1.026 | 21.538 |
| 450 | 0.708 | 3.23 | 20.61 | 5.22 | 19.54 | 1.122 | 22.169 |
| 500 | 0.708 | 3.36 | 20.75 | 5.35 | 19.95 | 1.221 | 22.665 |
| 600 | 0.707 | 3.55 | 20.94 | 5.54 | 20.52 | 1.424 | 23.380 |
| 700 | 0.707 | 3.68 | 21.07 | 5.67 | 20.90 | 1.631 | 23.864 |
| 800 | 0.706 | 3.76 | 21.15 | 5.75 | 21.15 | 1.841 | 24.209 |
| 900 | 0.706 | 3.83 | 21.20 | 5.81 | 21.33 | 2.054 | 24.468 |
| 1000 | 0.706 | 3.87 | 21.24 | 5.85 | 21.46 | 2.268 | 24.669 |

Under 30 K the mesh is too coarse for the few modes that count.

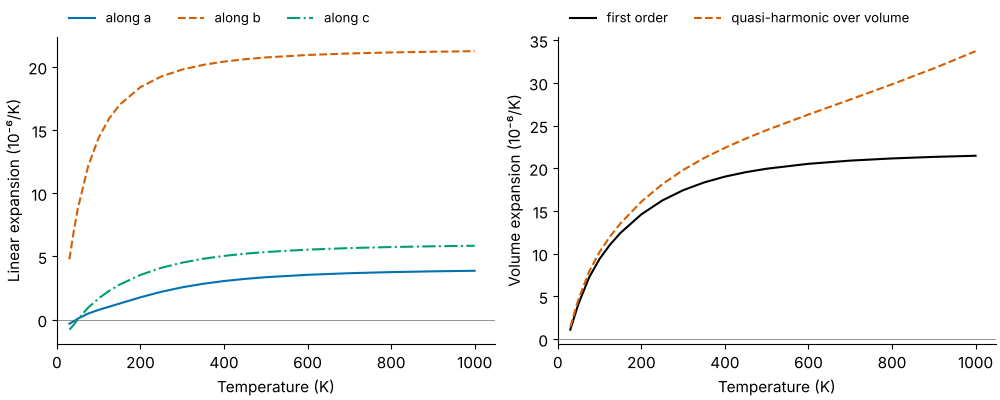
The coefficients of thermal expansion of S91, along the conventional cell's axes to first order (left) and of its volume (right). The quasi-harmonic curve ends where its least free energy leaves the volumes in the fit, or at 1,000 K.

#### The quasi-harmonic approximation over volume

At each of these volumes the cell's shape and the atoms were relaxed in the static potential, and the phonons were calculated again. Energies are in meV per atom, the static one being measured from the static minimum.

| Change (%) | Volume (Å³/atom) | Static energy | Static pressure (GPa) | Lowest mode (THz) | Mean (THz) | Phonons' free energy at 0 K | 300 K | 600 K | 900 K | In the fit |
| --- | --- | --- | --- | --- | --- | --- | --- | --- | --- | --- |
| −3.5 | 15.048 | 5.19 | 3.068 | 0.14 | 10.199 | 63.27 | 26.19 | −73.17 | −209.44 | yes |
| −2.0 | 15.282 | 1.68 | 1.740 | 0.17 | 10.102 | 62.67 | 25.29 | −74.67 | −211.60 | yes |
| −1.0 | 15.438 | 0.42 | 0.862 | 0.18 | 10.036 | 62.26 | 24.66 | −75.72 | −213.11 | yes |
| 0.0 | 15.594 | 0.00 | 0.000 | 0.18 | 9.968 | 61.83 | 23.99 | −76.84 | −214.73 | yes |
| 1.0 | 15.750 | 0.41 | −0.836 | 0.19 | 9.899 | 61.41 | 23.28 | −78.03 | −216.45 | yes |
| 2.0 | 15.906 | 1.62 | −1.641 | 0.19 | 9.830 | 60.98 | 22.55 | −79.29 | −218.27 | yes |
| 3.5 | 16.140 | 4.86 | −2.783 | 0.20 | 9.727 | 60.34 | 21.40 | −81.28 | −221.15 | yes |
| 5.0 | 16.374 | 9.70 | −3.835 | 0.20 | 9.624 | 59.70 | 20.16 | −83.45 | −224.31 | yes |
| 7.0 | 16.686 | 18.41 | −5.088 | 0.20 | 9.493 | 58.89 | 18.45 | −86.50 | −228.77 | yes |
| 9.5 | 17.076 | 32.42 | −6.357 | 0.16 | 9.341 | 57.95 | 15.95 | −91.09 | −235.53 | yes |

The static energy is fitted by a third-order Birch–Murnaghan curve, which gives the calculated pressures within 0.14 GPa, and the phonons' free energy by a parabola, which misses it at 300 K by at most 0.061 meV per atom. Their sum F is least at the equilibrium volume. There B = V·∂²F/∂V², α = (∂s/∂V)/B with s the entropy, and Cp = Cv + T·V·B·α².

| T (K) | Volume (Å³/atom) | B (GPa) | α volume (10⁻⁶/K) | The same to first order | Cp (J/(K mol of atoms)) |
| --- | --- | --- | --- | --- | --- |
| 0 | 15.6681 | 83.5 | 0.0 | 0.0 | 0.000 |
| 50 | 15.6691 | 83.1 | 4.7 | 4.2 | 4.887 |
| 75 | 15.6717 | 82.8 | 7.9 | 7.2 | 7.769 |
| 100 | 15.6752 | 82.3 | 10.2 | 9.4 | 10.149 |
| 125 | 15.6798 | 81.9 | 12.0 | 11.1 | 12.111 |
| 150 | 15.6848 | 81.4 | 13.5 | 12.4 | 13.755 |
| 200 | 15.6965 | 80.5 | 16.1 | 14.6 | 16.347 |
| 250 | 15.7097 | 79.6 | 18.1 | 16.2 | 18.261 |
| 300 | 15.7249 | 78.6 | 19.8 | 17.4 | 19.688 |
| 350 | 15.7411 | 77.6 | 21.2 | 18.3 | 20.763 |
| 400 | 15.7578 | 76.6 | 22.4 | 19.0 | 21.583 |
| 450 | 15.7761 | 75.5 | 23.5 | 19.5 | 22.220 |
| 500 | 15.7953 | 74.5 | 24.5 | 19.9 | 22.724 |
| 600 | 15.8354 | 72.4 | 26.3 | 20.5 | 23.462 |
| 700 | 15.8784 | 70.2 | 28.0 | 20.9 | 23.979 |
| 800 | 15.9246 | 67.9 | 29.8 | 21.2 | 24.368 |
| 900 | 15.9732 | 65.7 | 31.7 | 21.3 | 24.685 |
| 1000 | 16.0254 | 63.3 | 33.7 | 21.5 | 24.962 |

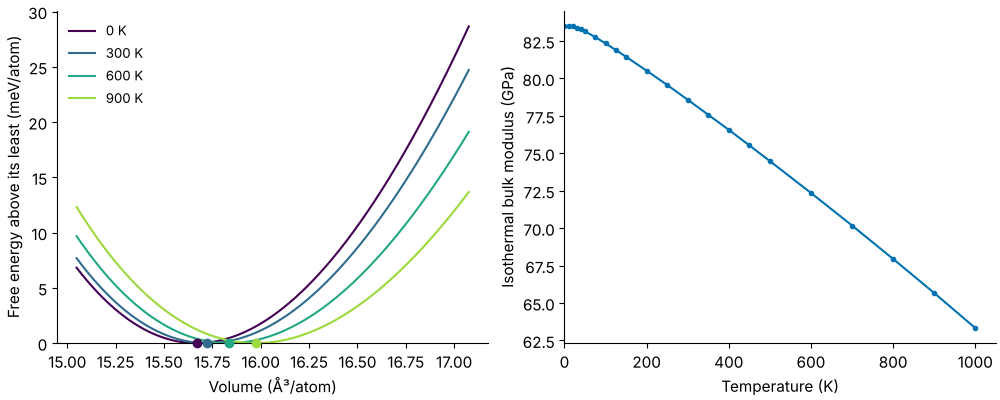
The fitted quasi-harmonic free energy of S91 against volume, each curve measured from its own lowest value, with a dot on each minimum that lies inside the range (left). The bulk modulus is the curvature at the minimum (right).

#### Error bars

The first-order calculation was repeated with a supercell of 1260 atoms, a mesh of 6×6×4 and strains of ±1.0%. Its lowest mode is 0.20i THz. At 300 K the two runs give the following.

| Run | α along a (10⁻⁶/K) | along b | along c | α volume | γ = αBV/Cv | Static B (GPa) | Cp (J/(K mol of atoms)) | Entropy (J/(K mol of atoms)) |
| --- | --- | --- | --- | --- | --- | --- | --- | --- |
| Main | 2.56 | 19.79 | 4.51 | 17.43 | 0.71 | 84.91 | 19.65 | 24.29 |
| Repeated | 2.45 | 19.04 | 5.05 | 17.20 | 0.70 | 84.89 | 19.65 | 24.30 |

The fit over volume was repeated without an outer volume.

| Fit | B (GPa) | α volume (10⁻⁶/K) |
| --- | --- | --- |
| All volumes | 78.58 | 19.79 |
| Without the smallest | 80.02 | 19.03 |
| Without the largest | 78.80 | 19.80 |

| Value | Source | Arithmetic | Change |
| --- | --- | --- | --- |
| Volume expansion, first order (10⁻⁶/K) | supercell, mesh and strain | 17.20 − 17.43 | −0.23 |
| Volume expansion, first order (10⁻⁶/K) | the two theories | 19.79 − 17.43 | 2.36 |
| Volume expansion, quasi-harmonic over volume (10⁻⁶/K) | the two theories | 17.43 − 19.79 | −2.36 |
| Volume expansion, quasi-harmonic over volume (10⁻⁶/K) | the fit's range | 19.03 − 19.79 | −0.76 |
| Grüneisen parameter, αBV/Cv | supercell, mesh and strain | 0.70 − 0.71 | −0.01 |
| Grüneisen parameter, αBV/Cv | the two theories | 2.36 × 0.0408, which is BV/Cv in 10⁶ K | 0.10 |
| Cp (J/(K mol of atoms)) | supercell, mesh and strain | 19.65 − 19.65 | 0.00 |
| Cp (J/(K mol of atoms)) | the expansion's bar | 2 × 2.37/29.20 × 0.09, which is Cp − Cv; 29.20 is the sum of the principal expansions without their signs | 0.01 |
| Vibrational entropy (J/(K mol of atoms)) | supercell, mesh and strain | 24.30 − 24.29 | 0.01 |
| Static bulk modulus (GPa) | supercell, mesh and strain | 84.89 − 84.91 | −0.02 |
| Bulk modulus, quasi-harmonic over volume (GPa) | the fit's range | 80.02 − 78.58 | 1.44 |

A value's bar is the root of the sum of the squares of its changes, and at least one in the last place that is printed.

### The polymorph's values

| At 300 K | Value | Error bar | The bar covers |
| --- | --- | --- | --- |
| Volume expansion, first order (10⁻⁶/K) | 17.4 | ±2.4 | supercell, mesh and strain; the two theories |
| Volume expansion, quasi-harmonic over volume (10⁻⁶/K) | 19.8 | ±2.5 | the two theories; the fit's range |
| Grüneisen parameter, αBV/Cv | 0.71 | ±0.10 | supercell, mesh and strain; the two theories |
| Cp (J/(K mol of atoms)) | 19.65 | ±0.01 | supercell, mesh and strain; the expansion's bar |
| Vibrational entropy (J/(K mol of atoms)) | 24.29 | ±0.01 | supercell, mesh and strain |
| Static bulk modulus (GPa) | 84.9 | ±0.1 | supercell, mesh and strain |
| Bulk modulus, quasi-harmonic over volume (GPa) | 78.6 | ±1.4 | the fit's range |
| Cp (J/(g K)) | 0.292 | ±0.001 | supercell, mesh and strain; the expansion's bar |
| Debye temperature of the hot limit, from the mean square frequency (K) | 767 | not calculated | nothing |

The linear expansion of S91 at 300 K, to first order and in 10⁻⁶/K, is:

| Run | Along a | Along b | Along c | Least principal value | Middle | Greatest |
| --- | --- | --- | --- | --- | --- | --- |
| Main | 2.6 | 19.8 | 4.5 | −5.9 | 0.7 | 22.7 |
| Repeated with other settings | 2.5 | 19.0 | 5.1 | −5.7 | 0.8 | 22.1 |

No bar covers anharmonicity beyond the quasi-harmonic level or the functional's error. No separate long-range electric term is added to the phonons, so the splitting of longitudinal from transverse optical modes is missing at Γ and rough near it. Values above room temperature assume that the phase survives.

## Thermal conductivity of the lattice of polymorph S91

The phonons here are calculated in the learned interatomic potential that was used for the structure search.

Phonons carry heat in two ways. Each mode travels as a particle until it is scattered, which gives κ = Σ c·v·v·τ/V from its heat capacity c, group velocity v and lifetime τ. Where branches lie closer together than their widths, heat also passes between them like a wave. That second part, the coherence, comes from the terms of the Green–Kubo formula that join two different branches at one wave vector, each weighted by a Lorentzian of their difference in frequency with the sum of their widths. It is negligible in simple crystals, but its share grows with temperature, and it can dominate in large or soft cells. Both need the modes' widths, and so the cubic part of the energy.

### Polymorph S91

The structure (60 atoms in the primitive cell) is at rest in the potential, and its harmonic constants come from a supercell of 2760 atoms.

#### How anharmonic it is

Six supercells were drawn at each temperature from the harmonic phonons' own distribution of displacements, with zero-point motion and without modes under 0.3 THz. The measure is the rms of the force that the harmonic constants miss, over the rms of the whole force. The test's supercell is smaller than the phonons', and has harmonic constants of its own. Perturbation theory is taken here to be rough where that passes 0.4.

| T (K) | All atoms | O | K | Rb | Ta | Au |
| --- | --- | --- | --- | --- | --- | --- |
| 100 | 0.170 | 0.150 | 0.196 | 0.196 | 0.202 | 0.159 |
| 300 | 0.218 | 0.200 | 0.283 | 0.347 | 0.240 | 0.195 |
| 600 | 0.299 | 0.288 | 0.397 | 0.390 | 0.312 | 0.245 |

#### Third-order force constants

Each atom of the primitive cell was moved by ±0.03 Å along each axis, together with each atom within 5.48 Å of it, in a supercell of 180 atoms. That took 96,192 supercells. From the force F on a third atom, Φ = −[F(+,+) − F(+,−) − F(−,+) + F(−,−)]/(4h²), where h is the step. The constants were kept for the 57,918 ordered sets of three atoms, the first in the primitive cell, that all lie within that range of one another. They should not depend on the order of the three, and averaging over the orders changed them by 0.35%. They should also sum to zero over any one atom, since moving the whole crystal costs nothing. The cut-off breaks that rule slightly, and restoring it changed them by 1.60%.

#### Widths

A mode decays into two others, or merges with one, at a rate given by the golden rule, and its width is that rate over 2π. The sum runs over a mesh of 48 wave vectors, of which 26 are distinct, with tetrahedra for the conservation of energy. Natural isotopes add a width that doesn't depend on temperature. Widths here are full widths in THz, and a lifetime is τ = 1/(2π × width). These are the optical modes at Γ. The rule fails for a mode that is wider than its frequency, and overstates the isotopes' width in a flat branch. No separate long-range electric term is added to the phonons, so the splitting of longitudinal from transverse optical modes is missing at Γ and rough near it.

| Mode | THz | Width at 100 K | 300 K | 600 K | From isotopes | Lifetime at 300 K (ps) |
| --- | --- | --- | --- | --- | --- | --- |
| 4 | 0.97 | 0.0259 | 0.0862 | 0.1747 | 0.0001 | 1.84 |
| 5 | 1.17 | 0.0088 | 0.0319 | 0.0655 | 0.0000 | 4.99 |
| 6 | 1.28 | 0.0158 | 0.0567 | 0.1165 | 0.0001 | 2.80 |
| 7 | 1.31 | 0.0120 | 0.0430 | 0.0883 | 0.0000 | 3.70 |
| 8 | 1.55 | 0.0079 | 0.0310 | 0.0647 | 0.0000 | 5.13 |
| 9 | 1.74 | 0.0368 | 0.1199 | 0.2429 | 0.0001 | 1.33 |
| 10 | 1.76 | 0.0127 | 0.0462 | 0.0953 | 0.0004 | 3.42 |
| 11 | 1.93 | 0.0079 | 0.0296 | 0.0615 | 0.0001 | 5.37 |
| 12 | 1.97 | 0.0082 | 0.0305 | 0.0633 | 0.0000 | 5.21 |
| 13 | 2.00 | 0.0075 | 0.0298 | 0.0625 | 0.0000 | 5.34 |
| 14 | 2.07 | 0.0144 | 0.0510 | 0.1051 | 0.0000 | 3.12 |
| 15 | 2.12 | 0.0098 | 0.0390 | 0.0818 | 0.0000 | 4.08 |
| 16 | 2.18 | 0.0087 | 0.0323 | 0.0671 | 0.0000 | 4.92 |
| 17 | 2.26 | 0.0248 | 0.0816 | 0.1659 | 0.0000 | 1.95 |
| 18 | 2.34 | 0.0137 | 0.0506 | 0.1049 | 0.0000 | 3.14 |
| 19 | 2.40 | 0.0155 | 0.0565 | 0.1161 | 0.0005 | 2.80 |
| 20 | 2.45 | 0.0115 | 0.0424 | 0.0874 | 0.0002 | 3.73 |
| 21 | 2.51 | 0.0107 | 0.0404 | 0.0843 | 0.0001 | 3.94 |
| 22 | 2.54 | 0.0151 | 0.0570 | 0.1184 | 0.0001 | 2.79 |
| 23 | 2.57 | 0.0118 | 0.0436 | 0.0906 | 0.0002 | 3.63 |
| 24 | 2.63 | 0.0140 | 0.0538 | 0.1118 | 0.0008 | 2.92 |
| 25 | 2.70 | 0.0176 | 0.0658 | 0.1360 | 0.0010 | 2.38 |
| 26 | 2.77 | 0.0167 | 0.0625 | 0.1293 | 0.0008 | 2.51 |
| 27 | 2.82 | 0.0154 | 0.0588 | 0.1228 | 0.0006 | 2.68 |
| 28 | 2.85 | 0.0148 | 0.0569 | 0.1180 | 0.0004 | 2.78 |
| 29 | 2.89 | 0.0205 | 0.0750 | 0.1549 | 0.0007 | 2.10 |
| 30 | 2.97 | 0.0198 | 0.0740 | 0.1534 | 0.0008 | 2.13 |
| 31 | 2.99 | 0.0170 | 0.0638 | 0.1326 | 0.0007 | 2.47 |
| 32 | 3.03 | 0.0288 | 0.1031 | 0.2120 | 0.0005 | 1.54 |
| 33 | 3.10 | 0.0169 | 0.0636 | 0.1315 | 0.0019 | 2.43 |
| 34 | 3.13 | 0.0226 | 0.0825 | 0.1703 | 0.0005 | 1.92 |
| 35 | 3.17 | 0.0210 | 0.0782 | 0.1619 | 0.0009 | 2.01 |
| 36 | 3.31 | 0.0169 | 0.0662 | 0.1383 | 0.0006 | 2.38 |
| 37 | 3.39 | 0.0214 | 0.0846 | 0.1769 | 0.0021 | 1.84 |
| 38 | 3.43 | 0.0257 | 0.0962 | 0.1989 | 0.0009 | 1.64 |
| 39 | 3.58 | 0.0218 | 0.0834 | 0.1735 | 0.0008 | 1.89 |
| 40 | 3.64 | 0.0229 | 0.0852 | 0.1769 | 0.0011 | 1.84 |
| 41 | 3.67 | 0.0267 | 0.0957 | 0.1967 | 0.0006 | 1.65 |
| 42 | 3.70 | 0.0310 | 0.1103 | 0.2276 | 0.0010 | 1.43 |
| 43 | 3.76 | 0.0319 | 0.1124 | 0.2310 | 0.0008 | 1.41 |
| 44 | 3.81 | 0.0222 | 0.0841 | 0.1747 | 0.0017 | 1.86 |
| 45 | 3.83 | 0.0229 | 0.0857 | 0.1781 | 0.0016 | 1.82 |
| 46 | 3.87 | 0.0339 | 0.1197 | 0.2464 | 0.0014 | 1.32 |
| 47 | 4.04 | 0.0280 | 0.1015 | 0.2096 | 0.0009 | 1.55 |
| 48 | 4.09 | 0.0315 | 0.1163 | 0.2407 | 0.0005 | 1.36 |
| 49 | 4.21 | 0.0271 | 0.0994 | 0.2062 | 0.0002 | 1.60 |
| 50 | 4.32 | 0.0373 | 0.1309 | 0.2690 | 0.0003 | 1.21 |
| 51 | 4.35 | 0.0446 | 0.1527 | 0.3128 | 0.0009 | 1.04 |
| 52 | 4.51 | 0.0455 | 0.1569 | 0.3215 | 0.0002 | 1.01 |
| 53 | 4.57 | 0.0426 | 0.1470 | 0.3019 | 0.0003 | 1.08 |
| 54 | 4.60 | 0.0419 | 0.1457 | 0.2996 | 0.0003 | 1.09 |
| 55 | 4.75 | 0.0394 | 0.1389 | 0.2873 | 0.0001 | 1.15 |
| 56 | 4.83 | 0.0392 | 0.1416 | 0.2935 | 0.0002 | 1.12 |
| 57 | 4.88 | 0.0316 | 0.1100 | 0.2270 | 0.0001 | 1.45 |
| 58 | 5.02 | 0.0479 | 0.1567 | 0.3196 | 0.0002 | 1.01 |
| 59 | 5.07 | 0.0397 | 0.1376 | 0.2856 | 0.0002 | 1.16 |
| 60 | 5.15 | 0.0425 | 0.1472 | 0.3028 | 0.0004 | 1.08 |
| 61 | 5.18 | 0.0464 | 0.1616 | 0.3335 | 0.0002 | 0.984 |
| 62 | 5.44 | 0.0378 | 0.1279 | 0.2633 | 0.0003 | 1.24 |
| 63 | 5.50 | 0.0456 | 0.1560 | 0.3222 | 0.0004 | 1.02 |
| 64 | 5.55 | 0.0601 | 0.1988 | 0.4070 | 0.0010 | 0.796 |
| 65 | 5.61 | 0.0518 | 0.1714 | 0.3513 | 0.0006 | 0.925 |
| 66 | 5.65 | 0.0452 | 0.1519 | 0.3124 | 0.0009 | 1.04 |
| 67 | 5.70 | 0.0429 | 0.1394 | 0.2854 | 0.0007 | 1.14 |
| 68 | 5.76 | 0.0526 | 0.1770 | 0.3647 | 0.0003 | 0.898 |
| 69 | 5.81 | 0.0407 | 0.1342 | 0.2764 | 0.0006 | 1.18 |
| 70 | 5.90 | 0.0408 | 0.1404 | 0.2907 | 0.0005 | 1.13 |
| 71 | 5.97 | 0.0547 | 0.1773 | 0.3625 | 0.0009 | 0.893 |
| 72 | 6.01 | 0.0494 | 0.1655 | 0.3425 | 0.0004 | 0.960 |
| 73 | 6.12 | 0.0704 | 0.2277 | 0.4671 | 0.0005 | 0.697 |
| 74 | 6.24 | 0.0532 | 0.1777 | 0.3679 | 0.0015 | 0.888 |
| 75 | 6.27 | 0.0489 | 0.1700 | 0.3528 | 0.0009 | 0.931 |
| 76 | 6.35 | 0.0512 | 0.1699 | 0.3522 | 0.0008 | 0.932 |
| 77 | 6.41 | 0.0624 | 0.1974 | 0.4044 | 0.0005 | 0.805 |
| 78 | 6.48 | 0.0550 | 0.1781 | 0.3684 | 0.0006 | 0.890 |
| 79 | 6.52 | 0.0585 | 0.1882 | 0.3872 | 0.0006 | 0.843 |
| 80 | 6.62 | 0.0542 | 0.1765 | 0.3657 | 0.0002 | 0.901 |
| 81 | 6.82 | 0.0687 | 0.2199 | 0.4527 | 0.0004 | 0.722 |
| 82 | 6.95 | 0.0663 | 0.2088 | 0.4318 | 0.0004 | 0.761 |
| 83 | 6.97 | 0.0536 | 0.1730 | 0.3611 | 0.0004 | 0.918 |
| 84 | 7.04 | 0.0480 | 0.1550 | 0.3221 | 0.0002 | 1.03 |
| 85 | 7.08 | 0.0604 | 0.1910 | 0.3935 | 0.0001 | 0.833 |
| 86 | 7.13 | 0.0642 | 0.1983 | 0.4077 | 0.0002 | 0.802 |
| 87 | 7.36 | 0.0933 | 0.2798 | 0.5739 | 0.0005 | 0.568 |
| 88 | 7.39 | 0.0765 | 0.2312 | 0.4727 | 0.0004 | 0.687 |
| 89 | 7.49 | 0.0803 | 0.2399 | 0.4916 | 0.0007 | 0.662 |
| 90 | 7.58 | 0.0851 | 0.2522 | 0.5184 | 0.0004 | 0.630 |
| 91 | 7.74 | 0.0710 | 0.2378 | 0.5092 | 0.0006 | 0.668 |
| 92 | 7.90 | 0.0693 | 0.2135 | 0.4490 | 0.0004 | 0.744 |
| 93 | 8.02 | 0.0870 | 0.2563 | 0.5270 | 0.0009 | 0.619 |
| 94 | 8.10 | 0.0724 | 0.2204 | 0.4602 | 0.0022 | 0.715 |
| 95 | 8.13 | 0.0717 | 0.2129 | 0.4378 | 0.0001 | 0.747 |
| 96 | 8.16 | 0.0709 | 0.2128 | 0.4384 | 0.0009 | 0.745 |
| 97 | 8.32 | 0.0677 | 0.1987 | 0.4076 | 0.0001 | 0.801 |
| 98 | 8.43 | 0.0676 | 0.2072 | 0.4312 | 0.0003 | 0.767 |
| 99 | 8.63 | 0.0769 | 0.2274 | 0.4677 | 0.0021 | 0.693 |
| 100 | 8.71 | 0.0645 | 0.2124 | 0.4474 | 0.0013 | 0.745 |
| 101 | 8.86 | 0.0759 | 0.2316 | 0.4799 | 0.0000 | 0.687 |
| 102 | 8.93 | 0.0809 | 0.2346 | 0.4805 | 0.0001 | 0.678 |
| 103 | 8.96 | 0.0734 | 0.2125 | 0.4362 | 0.0035 | 0.737 |
| 104 | 9.08 | 0.0853 | 0.2586 | 0.5353 | 0.0007 | 0.614 |
| 105 | 9.15 | 0.0666 | 0.2056 | 0.4279 | 0.0026 | 0.764 |
| 106 | 9.16 | 0.0811 | 0.2403 | 0.4940 | 0.0012 | 0.659 |
| 107 | 9.21 | 0.0752 | 0.2266 | 0.4672 | 0.0013 | 0.698 |
| 108 | 9.28 | 0.0838 | 0.2542 | 0.5252 | 0.0006 | 0.625 |
| 109 | 9.46 | 0.0905 | 0.2756 | 0.5690 | 0.0003 | 0.577 |
| 110 | 9.58 | 0.0867 | 0.2486 | 0.5074 | 0.0006 | 0.639 |
| 111 | 9.89 | 0.0847 | 0.2525 | 0.5195 | 0.0012 | 0.627 |
| 112 | 10.22 | 0.0985 | 0.3059 | 0.6322 | 0.0006 | 0.519 |
| 113 | 10.49 | 0.0913 | 0.2796 | 0.5779 | 0.0016 | 0.566 |
| 114 | 10.61 | 0.0798 | 0.2375 | 0.4893 | 0.0003 | 0.669 |
| 115 | 10.71 | 0.0859 | 0.2634 | 0.5468 | 0.0039 | 0.595 |
| 116 | 10.78 | 0.0920 | 0.2876 | 0.5935 | 0.0002 | 0.553 |
| 117 | 10.95 | 0.0918 | 0.2721 | 0.5617 | 0.0004 | 0.584 |
| 118 | 11.24 | 0.0896 | 0.2592 | 0.5292 | 0.0000 | 0.614 |
| 119 | 11.34 | 0.0805 | 0.2230 | 0.4554 | 0.0005 | 0.712 |
| 120 | 11.41 | 0.1006 | 0.2891 | 0.5927 | 0.0036 | 0.544 |
| 121 | 11.63 | 0.0888 | 0.2528 | 0.5185 | 0.0036 | 0.621 |
| 122 | 11.70 | 0.0689 | 0.1953 | 0.4019 | 0.0044 | 0.797 |
| 123 | 11.86 | 0.0874 | 0.2284 | 0.4609 | 0.0025 | 0.689 |
| 124 | 12.11 | 0.1044 | 0.2903 | 0.5925 | 0.0006 | 0.547 |
| 125 | 12.17 | 0.0989 | 0.2825 | 0.5815 | 0.0220 | 0.523 |
| 126 | 12.22 | 0.1163 | 0.3281 | 0.6719 | 0.0004 | 0.485 |
| 127 | 12.32 | 0.1041 | 0.2878 | 0.5917 | 0.0040 | 0.545 |
| 128 | 12.64 | 0.1347 | 0.3757 | 0.7689 | 0.0314 | 0.391 |
| 129 | 12.80 | 0.1247 | 0.3395 | 0.6877 | 0.0069 | 0.459 |
| 130 | 12.92 | 0.1630 | 0.4605 | 0.9375 | 0.0000 | 0.346 |
| 131 | 14.04 | 0.1812 | 0.5047 | 1.0307 | 0.0000 | 0.315 |
| 132 | 14.45 | 0.1680 | 0.4561 | 0.9276 | 0.0199 | 0.334 |
| 133 | 14.97 | 0.1547 | 0.3877 | 0.7687 | 0.0732 | 0.345 |
| 134 | 15.20 | 0.1498 | 0.3928 | 0.7861 | 0.0285 | 0.378 |
| 135 | 15.49 | 0.1324 | 0.3586 | 0.7248 | 0.0012 | 0.442 |
| 136 | 15.58 | 0.1480 | 0.3766 | 0.7525 | 0.0126 | 0.409 |
| 137 | 15.93 | 0.1336 | 0.3546 | 0.7169 | 0.0326 | 0.411 |
| 138 | 15.98 | 0.1292 | 0.3177 | 0.6345 | 0.0096 | 0.486 |
| 139 | 16.09 | 0.1418 | 0.3629 | 0.7291 | 0.0118 | 0.425 |
| 140 | 16.22 | 0.1311 | 0.3646 | 0.7433 | 0.0006 | 0.436 |
| 141 | 16.32 | 0.1497 | 0.3988 | 0.8085 | 0.0075 | 0.392 |
| 142 | 16.77 | 0.1538 | 0.3650 | 0.7247 | 0.0000 | 0.436 |
| 143 | 17.06 | 0.1525 | 0.3716 | 0.7398 | 0.0079 | 0.419 |
| 144 | 17.25 | 0.1627 | 0.3784 | 0.7480 | 0.0039 | 0.416 |
| 145 | 17.31 | 0.1716 | 0.4107 | 0.8145 | 0.0494 | 0.346 |
| 146 | 17.38 | 0.2081 | 0.4567 | 0.8880 | 0.0064 | 0.344 |
| 147 | 17.44 | 0.1515 | 0.3555 | 0.7085 | 0.0080 | 0.438 |
| 148 | 17.60 | 0.1689 | 0.3753 | 0.7330 | 0.0051 | 0.418 |
| 149 | 17.96 | 0.1693 | 0.3799 | 0.7465 | 0.0000 | 0.419 |
| 150 | 18.18 | 0.1458 | 0.3322 | 0.6576 | 0.0340 | 0.435 |
| 151 | 18.29 | 0.1861 | 0.4323 | 0.8686 | 0.0000 | 0.368 |
| 152 | 18.38 | 0.1510 | 0.3343 | 0.6552 | 0.0518 | 0.412 |
| 153 | 18.59 | 0.1805 | 0.4130 | 0.8222 | 0.0143 | 0.372 |
| 154 | 18.73 | 0.1927 | 0.4111 | 0.7898 | 0.0028 | 0.385 |
| 155 | 18.86 | 0.1584 | 0.3552 | 0.6910 | 0.0119 | 0.434 |
| 156 | 18.94 | 0.1782 | 0.4148 | 0.8247 | 0.0027 | 0.381 |
| 157 | 19.15 | 0.1844 | 0.4308 | 0.8589 | 0.0061 | 0.364 |
| 158 | 19.36 | 0.1916 | 0.4449 | 0.8898 | 0.0088 | 0.351 |
| 159 | 19.42 | 0.2364 | 0.4771 | 0.9087 | 0.0037 | 0.331 |
| 160 | 19.63 | 0.1682 | 0.4465 | 0.9333 | 0.0037 | 0.354 |
| 161 | 19.75 | 0.1658 | 0.4733 | 1.0124 | 0.0326 | 0.315 |
| 162 | 19.96 | 0.2058 | 0.4233 | 0.8116 | 0.0016 | 0.375 |
| 163 | 20.05 | 0.2109 | 0.4113 | 0.7765 | 0.0000 | 0.387 |
| 164 | 22.07 | 0.2216 | 0.4469 | 0.8481 | 0.0030 | 0.354 |
| 165 | 22.37 | 0.2484 | 0.4939 | 0.9337 | 0.0011 | 0.322 |
| 166 | 22.67 | 0.2281 | 0.4890 | 0.9440 | 0.0067 | 0.321 |
| 167 | 23.30 | 0.2360 | 0.4384 | 0.8103 | 0.0004 | 0.363 |
| 168 | 23.63 | 0.2222 | 0.4352 | 0.8159 | 0.0048 | 0.362 |
| 169 | 24.52 | 0.2828 | 0.4773 | 0.8528 | 0.0000 | 0.333 |
| 170 | 25.07 | 0.2224 | 0.3715 | 0.6615 | 0.0000 | 0.428 |
| 171 | 25.19 | 0.2650 | 0.4323 | 0.7643 | 0.0220 | 0.350 |
| 172 | 25.78 | 0.6301 | 0.9734 | 1.6875 | 0.0124 | 0.161 |
| 173 | 26.32 | 0.4956 | 0.7376 | 1.2606 | 0.0001 | 0.216 |
| 174 | 26.66 | 0.4616 | 0.6925 | 1.1852 | 0.0023 | 0.229 |
| 175 | 26.88 | 0.3538 | 0.5439 | 0.9368 | 0.0000 | 0.293 |
| 176 | 27.18 | 0.3876 | 0.5778 | 0.9834 | 0.0041 | 0.274 |
| 177 | 27.39 | 0.2835 | 0.4317 | 0.7389 | 0.0035 | 0.366 |
| 178 | 27.75 | 0.2715 | 0.4147 | 0.7094 | 0.0123 | 0.373 |
| 179 | 28.18 | 0.2814 | 0.4205 | 0.7139 | 0.0324 | 0.351 |
| 180 | 28.59 | 0.2170 | 0.3375 | 0.5791 | 0.0654 | 0.395 |

Over the whole mesh at 300 K, with the branches numbered by frequency and the means weighted by heat capacity:

| Branch | Mean THz | Heat capacity (kJ/(m³ K)) | Mean speed (km/s) | Mean width (THz) | Particle conductivity (mW/(m K)) |
| --- | --- | --- | --- | --- | --- |
| 1 | 0.81 | 14.4 | 1.359 | 0.0303 | 171.4 |
| 2 | 0.96 | 14.4 | 1.329 | 0.0320 | 167.7 |
| 3 | 1.08 | 14.4 | 0.793 | 0.0516 | 20.6 |
| 4 | 1.19 | 14.7 | 0.721 | 0.0378 | 20.2 |
| 5 | 1.30 | 14.7 | 0.999 | 0.0390 | 64.5 |
| 6 | 1.40 | 14.7 | 0.601 | 0.0348 | 13.8 |
| 7 | 1.49 | 14.7 | 0.510 | 0.0355 | 8.7 |
| 8 | 1.61 | 14.7 | 0.412 | 0.0402 | 6.5 |
| 9 | 1.71 | 14.7 | 0.464 | 0.0449 | 8.4 |
| 10 | 1.79 | 14.7 | 0.495 | 0.0522 | 10.4 |
| 11 | 1.88 | 14.6 | 0.326 | 0.0417 | 3.6 |
| 12 | 1.92 | 14.6 | 0.290 | 0.0403 | 2.3 |
| 13 | 1.99 | 14.6 | 0.371 | 0.0444 | 4.0 |
| 14 | 2.06 | 14.6 | 0.303 | 0.0460 | 2.4 |
| 15 | 2.11 | 14.6 | 0.306 | 0.0418 | 2.6 |
| 16 | 2.17 | 14.6 | 0.248 | 0.0491 | 1.3 |
| 17 | 2.23 | 14.6 | 0.314 | 0.0539 | 1.9 |
| 18 | 2.30 | 14.6 | 0.315 | 0.0502 | 2.0 |
| 19 | 2.35 | 14.6 | 0.304 | 0.0517 | 2.2 |
| 20 | 2.41 | 14.6 | 0.275 | 0.0530 | 1.4 |
| 21 | 2.46 | 14.6 | 0.354 | 0.0616 | 2.3 |
| 22 | 2.52 | 14.6 | 0.245 | 0.0608 | 1.1 |
| 23 | 2.59 | 14.5 | 0.269 | 0.0591 | 1.2 |
| 24 | 2.64 | 14.5 | 0.335 | 0.0583 | 2.1 |
| 25 | 2.70 | 14.5 | 0.235 | 0.0603 | 0.9 |
| 26 | 2.76 | 14.5 | 0.261 | 0.0623 | 1.2 |
| 27 | 2.82 | 14.5 | 0.229 | 0.0648 | 0.9 |
| 28 | 2.88 | 14.5 | 0.255 | 0.0691 | 0.9 |
| 29 | 2.93 | 14.5 | 0.238 | 0.0675 | 0.8 |
| 30 | 2.98 | 14.5 | 0.252 | 0.0736 | 0.9 |
| 31 | 3.03 | 14.5 | 0.270 | 0.0738 | 1.0 |
| 32 | 3.08 | 14.5 | 0.241 | 0.0778 | 0.8 |
| 33 | 3.13 | 14.5 | 0.280 | 0.0795 | 1.0 |
| 34 | 3.17 | 14.4 | 0.323 | 0.0765 | 1.4 |
| 35 | 3.23 | 14.4 | 0.289 | 0.0792 | 1.1 |
| 36 | 3.31 | 14.4 | 0.367 | 0.0793 | 1.7 |
| 37 | 3.38 | 14.4 | 0.305 | 0.0827 | 1.4 |
| 38 | 3.45 | 14.4 | 0.334 | 0.0840 | 1.4 |
| 39 | 3.51 | 14.4 | 0.321 | 0.0847 | 1.2 |
| 40 | 3.57 | 14.4 | 0.286 | 0.0842 | 0.9 |
| 41 | 3.63 | 14.3 | 0.293 | 0.0872 | 1.0 |
| 42 | 3.69 | 14.3 | 0.368 | 0.0912 | 1.4 |
| 43 | 3.76 | 14.3 | 0.320 | 0.0941 | 1.2 |
| 44 | 3.81 | 14.3 | 0.301 | 0.0995 | 0.9 |
| 45 | 3.87 | 14.3 | 0.240 | 0.1039 | 0.6 |
| 46 | 3.94 | 14.3 | 0.285 | 0.1124 | 0.7 |
| 47 | 4.02 | 14.3 | 0.379 | 0.1131 | 1.2 |
| 48 | 4.09 | 14.2 | 0.342 | 0.1181 | 1.0 |
| 49 | 4.17 | 14.2 | 0.397 | 0.1139 | 1.5 |
| 50 | 4.26 | 14.2 | 0.467 | 0.1244 | 1.8 |
| 51 | 4.35 | 14.2 | 0.390 | 0.1225 | 1.2 |
| 52 | 4.44 | 14.2 | 0.445 | 0.1215 | 1.7 |
| 53 | 4.54 | 14.1 | 0.416 | 0.1269 | 1.3 |
| 54 | 4.63 | 14.1 | 0.400 | 0.1311 | 1.4 |
| 55 | 4.74 | 14.1 | 0.384 | 0.1425 | 1.1 |
| 56 | 4.81 | 14.0 | 0.418 | 0.1453 | 1.2 |
| 57 | 4.91 | 14.0 | 0.329 | 0.1535 | 0.7 |
| 58 | 4.99 | 14.0 | 0.324 | 0.1628 | 0.7 |
| 59 | 5.05 | 14.0 | 0.403 | 0.1646 | 1.0 |
| 60 | 5.14 | 14.0 | 0.352 | 0.1680 | 0.7 |
| 61 | 5.21 | 13.9 | 0.299 | 0.1634 | 0.6 |
| 62 | 5.30 | 13.9 | 0.298 | 0.1694 | 0.6 |
| 63 | 5.38 | 13.9 | 0.361 | 0.1619 | 0.8 |
| 64 | 5.45 | 13.9 | 0.312 | 0.1601 | 0.6 |
| 65 | 5.52 | 13.8 | 0.272 | 0.1565 | 0.5 |
| 66 | 5.58 | 13.8 | 0.285 | 0.1513 | 0.5 |
| 67 | 5.65 | 13.8 | 0.350 | 0.1478 | 0.7 |
| 68 | 5.73 | 13.8 | 0.327 | 0.1593 | 0.7 |
| 69 | 5.83 | 13.7 | 0.214 | 0.1671 | 0.3 |
| 70 | 5.91 | 13.7 | 0.293 | 0.1718 | 0.5 |
| 71 | 6.00 | 13.7 | 0.272 | 0.1785 | 0.4 |
| 72 | 6.10 | 13.6 | 0.270 | 0.1833 | 0.4 |
| 73 | 6.17 | 13.6 | 0.292 | 0.1778 | 0.4 |
| 74 | 6.25 | 13.6 | 0.343 | 0.1869 | 0.6 |
| 75 | 6.34 | 13.6 | 0.419 | 0.1857 | 0.9 |
| 76 | 6.43 | 13.5 | 0.415 | 0.1837 | 0.8 |
| 77 | 6.51 | 13.5 | 0.442 | 0.1857 | 1.1 |
| 78 | 6.59 | 13.5 | 0.508 | 0.1770 | 1.3 |
| 79 | 6.68 | 13.4 | 0.478 | 0.1908 | 1.1 |
| 80 | 6.75 | 13.4 | 0.446 | 0.1786 | 1.0 |
| 81 | 6.84 | 13.4 | 0.503 | 0.1874 | 1.3 |
| 82 | 6.93 | 13.3 | 0.384 | 0.1972 | 0.8 |
| 83 | 7.01 | 13.3 | 0.312 | 0.2132 | 0.4 |
| 84 | 7.13 | 13.3 | 0.432 | 0.2160 | 0.8 |
| 85 | 7.24 | 13.2 | 0.482 | 0.2179 | 1.0 |
| 86 | 7.31 | 13.2 | 0.504 | 0.2112 | 1.1 |
| 87 | 7.39 | 13.2 | 0.414 | 0.2274 | 0.8 |
| 88 | 7.48 | 13.1 | 0.294 | 0.2296 | 0.4 |
| 89 | 7.56 | 13.1 | 0.488 | 0.2343 | 0.9 |
| 90 | 7.64 | 13.0 | 0.577 | 0.2309 | 1.5 |
| 91 | 7.76 | 13.0 | 0.580 | 0.2176 | 1.3 |
| 92 | 7.90 | 12.9 | 0.521 | 0.2086 | 1.1 |
| 93 | 8.01 | 12.9 | 0.494 | 0.2220 | 1.0 |
| 94 | 8.09 | 12.9 | 0.317 | 0.2203 | 0.5 |
| 95 | 8.17 | 12.8 | 0.248 | 0.2192 | 0.2 |
| 96 | 8.27 | 12.8 | 0.444 | 0.2244 | 0.7 |
| 97 | 8.37 | 12.7 | 0.299 | 0.2328 | 0.3 |
| 98 | 8.49 | 12.7 | 0.458 | 0.2201 | 0.8 |
| 99 | 8.61 | 12.6 | 0.285 | 0.2281 | 0.3 |
| 100 | 8.71 | 12.6 | 0.285 | 0.2137 | 0.3 |
| 101 | 8.80 | 12.5 | 0.333 | 0.2150 | 0.4 |
| 102 | 8.88 | 12.5 | 0.295 | 0.2186 | 0.4 |
| 103 | 8.96 | 12.5 | 0.302 | 0.2228 | 0.3 |
| 104 | 9.04 | 12.4 | 0.314 | 0.2277 | 0.4 |
| 105 | 9.13 | 12.4 | 0.321 | 0.2251 | 0.4 |
| 106 | 9.21 | 12.4 | 0.373 | 0.2320 | 0.5 |
| 107 | 9.32 | 12.3 | 0.370 | 0.2439 | 0.5 |
| 108 | 9.40 | 12.3 | 0.409 | 0.2542 | 0.6 |
| 109 | 9.58 | 12.2 | 0.581 | 0.2590 | 1.2 |
| 110 | 9.75 | 12.1 | 0.681 | 0.2552 | 2.2 |
| 111 | 9.94 | 12.0 | 0.534 | 0.2872 | 1.0 |
| 112 | 10.15 | 11.9 | 0.553 | 0.2997 | 0.9 |
| 113 | 10.39 | 11.8 | 0.499 | 0.3113 | 0.7 |
| 114 | 10.53 | 11.7 | 0.449 | 0.2988 | 0.5 |
| 115 | 10.71 | 11.6 | 0.440 | 0.2717 | 0.6 |
| 116 | 10.88 | 11.5 | 0.497 | 0.2756 | 0.8 |
| 117 | 11.08 | 11.4 | 0.362 | 0.2379 | 0.4 |
| 118 | 11.29 | 11.3 | 0.254 | 0.2591 | 0.2 |
| 119 | 11.40 | 11.3 | 0.382 | 0.2485 | 0.5 |
| 120 | 11.52 | 11.2 | 0.369 | 0.2623 | 0.4 |
| 121 | 11.63 | 11.1 | 0.302 | 0.2473 | 0.3 |
| 122 | 11.73 | 11.1 | 0.383 | 0.2388 | 0.5 |
| 123 | 11.90 | 11.0 | 0.234 | 0.2410 | 0.2 |
| 124 | 12.03 | 10.9 | 0.236 | 0.2657 | 0.2 |
| 125 | 12.17 | 10.9 | 0.242 | 0.3141 | 0.1 |
| 126 | 12.29 | 10.8 | 0.379 | 0.3071 | 0.4 |
| 127 | 12.42 | 10.7 | 0.496 | 0.3215 | 0.5 |
| 128 | 12.63 | 10.6 | 0.344 | 0.3898 | 0.2 |
| 129 | 12.85 | 10.5 | 0.203 | 0.3489 | 0.1 |
| 130 | 13.09 | 10.4 | 0.399 | 0.4549 | 0.3 |
| 131 | 14.13 | 9.8 | 0.357 | 0.5077 | 0.2 |
| 132 | 14.46 | 9.6 | 0.361 | 0.4741 | 0.2 |
| 133 | 14.97 | 9.3 | 0.197 | 0.4493 | 0.1 |
| 134 | 15.22 | 9.2 | 0.243 | 0.4194 | 0.1 |
| 135 | 15.53 | 9.0 | 0.174 | 0.3973 | 0.0 |
| 136 | 15.62 | 9.0 | 0.252 | 0.3892 | 0.1 |
| 137 | 15.93 | 8.8 | 0.178 | 0.3850 | 0.1 |
| 138 | 16.00 | 8.8 | 0.170 | 0.4071 | 0.0 |
| 139 | 16.08 | 8.7 | 0.117 | 0.3675 | 0.0 |
| 140 | 16.28 | 8.6 | 0.333 | 0.3977 | 0.2 |
| 141 | 16.53 | 8.5 | 0.639 | 0.3792 | 0.6 |
| 142 | 16.83 | 8.3 | 0.295 | 0.3359 | 0.2 |
| 143 | 17.05 | 8.2 | 0.397 | 0.3975 | 0.4 |
| 144 | 17.29 | 8.1 | 0.183 | 0.4121 | 0.1 |
| 145 | 17.39 | 8.0 | 0.197 | 0.3870 | 0.1 |
| 146 | 17.50 | 8.0 | 0.596 | 0.4282 | 0.5 |
| 147 | 17.62 | 7.9 | 0.474 | 0.3979 | 0.3 |
| 148 | 17.78 | 7.8 | 0.518 | 0.4008 | 0.5 |
| 149 | 18.07 | 7.7 | 0.353 | 0.3825 | 0.2 |
| 150 | 18.20 | 7.6 | 0.254 | 0.4080 | 0.1 |
| 151 | 18.37 | 7.5 | 0.248 | 0.3940 | 0.1 |
| 152 | 18.57 | 7.4 | 0.336 | 0.4034 | 0.2 |
| 153 | 18.68 | 7.4 | 0.230 | 0.4349 | 0.1 |
| 154 | 18.81 | 7.3 | 0.203 | 0.4041 | 0.1 |
| 155 | 18.90 | 7.2 | 0.183 | 0.4274 | 0.0 |
| 156 | 19.06 | 7.2 | 0.257 | 0.4161 | 0.1 |
| 157 | 19.21 | 7.1 | 0.566 | 0.4466 | 0.4 |
| 158 | 19.36 | 7.0 | 0.319 | 0.4968 | 0.1 |
| 159 | 19.57 | 6.9 | 0.345 | 0.5055 | 0.1 |
| 160 | 19.72 | 6.8 | 0.246 | 0.5108 | 0.1 |
| 161 | 19.85 | 6.8 | 0.496 | 0.4564 | 0.3 |
| 162 | 20.01 | 6.7 | 0.127 | 0.5375 | 0.0 |
| 163 | 20.90 | 6.3 | 3.645 | 0.5053 | 13.8 |
| 164 | 21.85 | 5.8 | 2.221 | 0.5073 | 4.3 |
| 165 | 22.55 | 5.5 | 1.210 | 0.4745 | 1.4 |
| 166 | 23.12 | 5.3 | 1.064 | 0.4999 | 1.2 |
| 167 | 23.56 | 5.1 | 0.942 | 0.4426 | 0.7 |
| 168 | 24.11 | 4.8 | 1.606 | 0.4022 | 2.1 |
| 169 | 24.72 | 4.6 | 0.909 | 0.5087 | 0.7 |
| 170 | 25.19 | 4.4 | 0.636 | 0.4196 | 0.3 |
| 171 | 25.43 | 4.3 | 0.932 | 0.5242 | 0.6 |
| 172 | 25.84 | 4.2 | 1.179 | 0.7834 | 0.6 |
| 173 | 26.46 | 4.0 | 0.865 | 0.7417 | 0.3 |
| 174 | 26.74 | 3.9 | 0.411 | 0.6116 | 0.1 |
| 175 | 27.07 | 3.7 | 0.671 | 0.6204 | 0.2 |
| 176 | 27.31 | 3.7 | 0.546 | 0.5522 | 0.1 |
| 177 | 27.49 | 3.6 | 0.554 | 0.4556 | 0.2 |
| 178 | 27.71 | 3.5 | 0.543 | 0.4517 | 0.2 |
| 179 | 28.16 | 3.4 | 0.295 | 0.4166 | 0.1 |
| 180 | 28.61 | 3.2 | 0.315 | 0.4631 | 0.0 |

The heat capacity comes to 2.08 MJ/(m³ K), and the last column to 0.640 W/(m K). The mean mode moves at 0.41 km/s and has a width of 0.20 THz, against a mean spacing between branches of 28.70/180 = 0.16 THz. Weighted by the particle conductivity, the median speed is 2.04 km/s, the median lifetime 9.0 ps and the median mean free path 18 nm.

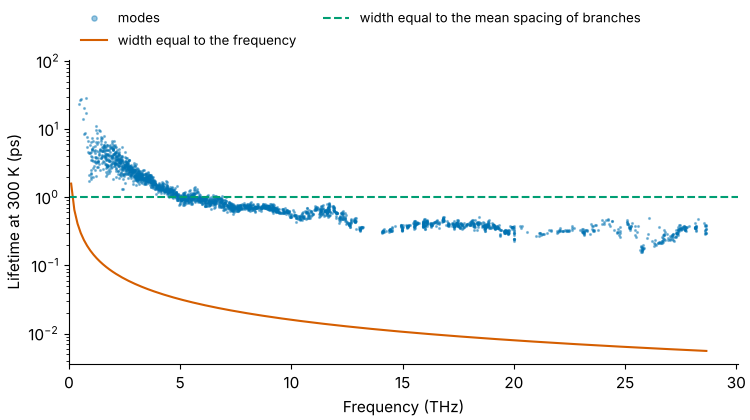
The lifetimes at 300 K of 2,500 modes of S91, picked at random from the mesh's distinct wave vectors. Modes below the dashed line overlap their neighbours, as do some above it where branches crowd. Below the solid line a mode would hardly oscillate, and none of those drawn lies there.

#### The conductivity

Conductivities are in W/(m K). x, y and z are the Cartesian axes in which the conventional cell's unit vectors are a = (1.000, 0.000, 0.000), b = (−0.465, 0.885, 0.000), c = (−0.022, −0.207, 0.978).

| T (K) | xx | yy | zz | yz | xz | xy | Mean as particles | Mean between branches | Mean in total | Width ÷ frequency, capped at 100%, mean by heat capacity |
| --- | --- | --- | --- | --- | --- | --- | --- | --- | --- | --- |
| 50 | 5.803 | 5.677 | 4.268 | 0.188 | −0.095 | 1.161 | 5.209 | 0.041 | 5.249 | 0.3% |
| 100 | 2.440 | 2.341 | 1.865 | 0.092 | −0.073 | 0.482 | 2.047 | 0.168 | 2.215 | 0.8% |
| 150 | 1.727 | 1.615 | 1.369 | 0.087 | −0.065 | 0.319 | 1.287 | 0.284 | 1.570 | 1.2% |
| 200 | 1.455 | 1.333 | 1.183 | 0.085 | −0.063 | 0.253 | 0.951 | 0.373 | 1.324 | 1.7% |
| 300 | 1.247 | 1.114 | 1.047 | 0.079 | −0.064 | 0.202 | 0.640 | 0.496 | 1.136 | 2.6% |
| 400 | 1.164 | 1.026 | 0.994 | 0.072 | −0.066 | 0.180 | 0.488 | 0.574 | 1.061 | 3.5% |
| 500 | 1.117 | 0.978 | 0.964 | 0.066 | −0.067 | 0.168 | 0.395 | 0.625 | 1.019 | 4.3% |
| 600 | 1.086 | 0.947 | 0.943 | 0.061 | −0.068 | 0.159 | 0.332 | 0.660 | 0.992 | 5.2% |
| 750 | 1.055 | 0.917 | 0.921 | 0.054 | −0.069 | 0.151 | 0.268 | 0.697 | 0.964 | 6.5% |
| 900 | 1.034 | 0.898 | 0.906 | 0.048 | −0.068 | 0.144 | 0.224 | 0.722 | 0.946 | 7.8% |

At 300 K the principal values are 0.899, 1.12 and 1.39, and the terms between branches give 44% of the mean. From 300 to 600 K the mean goes as T to the power −0.20, where particles with a classical heat capacity would give −1. The value at 50 K hangs on few modes, and is the least sure.

With the heat capacity C, the mean conductivity gives the diffusivity κ/C, which sets how fast a change of temperature spreads, and the effusivity √(κC), which sets how much heat a surface takes up.

| T (K) | κ (W/(m K)) | C (MJ/(m³ K)) | Diffusivity (mm²/s) | Effusivity (W √s/(m² K)) |
| --- | --- | --- | --- | --- |
| 100 | 2.22 | 1.08 | 2.06 | 1540 |
| 300 | 1.14 | 2.08 | 0.546 | 1540 |
| 600 | 0.992 | 2.46 | 0.403 | 1560 |

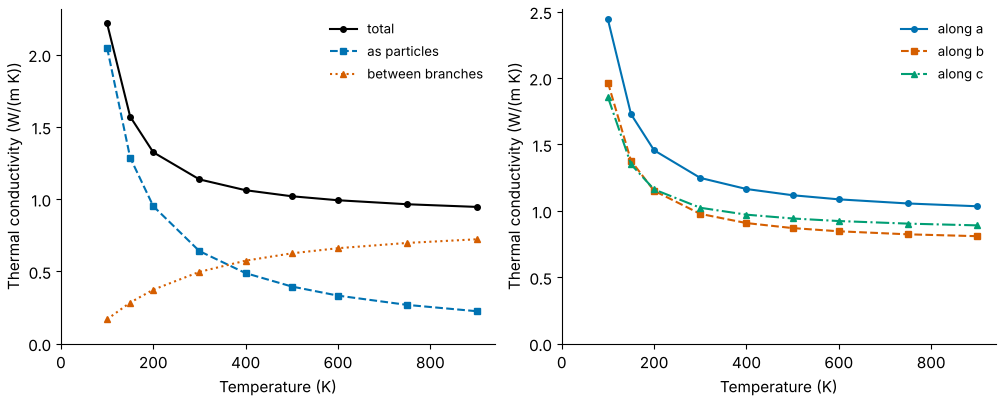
The lattice's thermal conductivity of S91, from the first run (on a mesh, with Lorentzian lines), as the mean over directions with its two parts (left), and in total along the conventional cell's axes (right).

#### Which phonons carry it

| Frequency (THz) | Particle conductivity at 300 K (mW/(m K)) |
| --- | --- |
| 0.00 to 1.43 | 457.4 |
| 1.43 to 2.87 | 68.4 |
| 2.87 to 4.30 | 25.6 |
| 4.30 to 5.74 | 15.3 |
| 5.74 to 7.17 | 12.8 |
| 7.17 to 8.60 | 11.6 |
| 8.60 to 10.04 | 8.0 |
| 10.04 to 11.47 | 4.9 |
| 11.47 to 12.90 | 3.0 |
| 12.90 to 14.34 | 0.5 |
| 14.34 to 15.77 | 0.5 |
| 15.77 to 17.21 | 1.6 |
| 17.21 to 18.64 | 2.1 |
| 18.64 to 20.07 | 1.3 |
| 20.07 to 21.51 | 12.7 |
| 21.51 to 22.94 | 6.7 |
| 22.94 to 24.37 | 3.8 |
| 24.37 to 25.81 | 1.8 |
| 25.81 to 27.24 | 1.1 |
| 27.24 to 28.68 | 0.5 |

| Mean free path up to (nm) | Share of the particle conductivity |
| --- | --- |
| 0.24 | 1.3% |
| 0.48 | 5.6% |
| 0.96 | 13.9% |
| 1.9 | 20.5% |
| 3.9 | 27.3% |
| 7.7 | 33.2% |
| 15 | 46.4% |
| 31 | 56.8% |
| 62 | 78.0% |

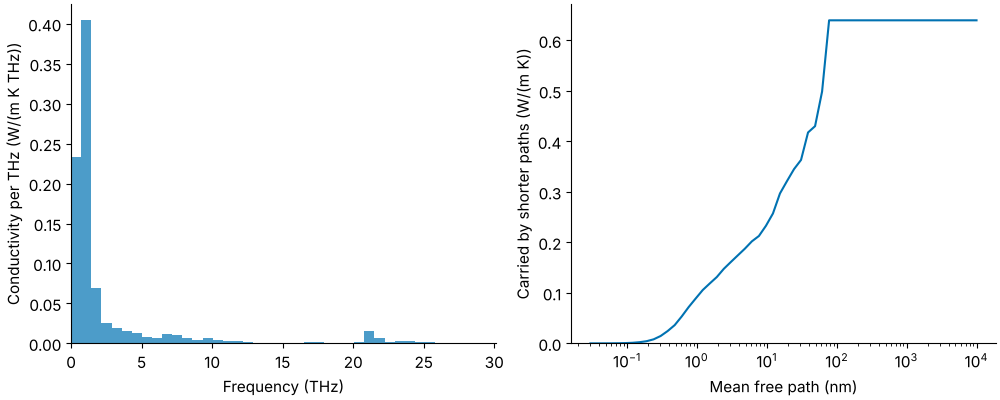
Which phonons of S91 carry the particle part of the conductivity at 300 K, by frequency (left) and accumulated over mean free path (right). Half of it comes from under 0.9 THz, and half from paths shorter than 18 nm.

Walls a distance L apart add a rate of about v/L to each mode. This is the mean conductivity with them, taking the terms between branches as unchanged, beside that of an isotopically pure crystal.

| T (K) | Large crystal | L = 10 nm | L = 30 nm | L = 100 nm | L = 1,000 nm | No isotopes |
| --- | --- | --- | --- | --- | --- | --- |
| 100 | 2.22 | 0.597 | 0.884 | 1.30 | 2.01 | 2.22 |
| 300 | 1.14 | 0.782 | 0.895 | 1.01 | 1.12 | 1.14 |
| 600 | 0.992 | 0.854 | 0.911 | 0.957 | 0.988 | 0.992 |

#### Convergence

At 300 K, as means over directions in W/(m K):

| Run | Wave vectors | Range of the constants (Å) | As particles | Between branches | Total |
| --- | --- | --- | --- | --- | --- |
| Main | 48 | 5.48 | 0.640 | 0.496 | 1.136 |
| Coarser mesh | 27 | 5.48 | 0.539 | 0.491 | 1.030 |
| Coarser mesh and shorter range | 27 | 4.49 | 0.519 | 0.496 | 1.015 |

The runs' differences give an error bar on the mean at 300 K. Where the finer mesh gives more, what a mesh misses is taken to go as its spacing.

| Source | Arithmetic | Change (W/(m K)) |
| --- | --- | --- |
| Mesh, carried on to an endless one | (1.136 − 1.030)/(∛(48/27) − 1) | 0.501 |
| Range of the constants | 1.015 − 1.030 | −0.015 |

The root of the sum of their squares is 0.501 W/(m K).

A finite mesh misses the longest sound waves, and relaxation times treat collisions that keep the crystal momentum as if they resisted the flow. Both tend to make the value too low, and leaving out four-phonon scattering and defects makes it too high.

### The polymorph's values

At 300 K the mean is 1.1 ± 0.5 W/(m K). That bar is the mean's alone, and covers the mesh and the range of the third-order constants, but those constants weren't tested against DFT for S91. It doesn't cover the harmonic supercell's size, four-phonon scattering, the shift of frequencies with temperature or defects, which may matter more.

At 300 K S91 conducts 1.25, 0.977 and 1.02 W/(m K) along its conventional axes a, b and c. Half of its particle part comes from mean free paths under 18 nm, and grains of 30 nm would bring the mean down to 0.895 W/(m K).

No separate long-range electric term is added to the phonons, so the splitting of longitudinal from transverse optical modes is missing at Γ and rough near it. The values are for a perfect crystal, and assume that the phase survives at each temperature.

The mesh misses the longest sound waves, which its part of the bar doesn't cover. In other structures that left the conductivity too low as a rule, most of all when cold. The Lorentzian lines also overstate the terms between branches, by up to 1% of the mean at 300 K in a rough test with damped oscillators, and by more when hot.



## Inelastic neutron scattering of polymorph S91

The phonons here are calculated in the learned interatomic potential that was used for the structure search.

A neutron that creates a phonon loses that phonon's energy, so the scattering at each momentum transfer Q maps the spectrum. For one mode of angular frequency ω and eigenvector e, the strength is |Σ b·exp(−Q·U·Q/2)·(Q·e)/√m|²·(n + 1)·ħ/(2ω). Σ runs over the primitive cell's N atoms, b is the natural element's coherent scattering length in pymatgen's table, U the atom's mean square displacement, m its mass and n the mode's occupation. The dynamical matrix is taken at Q with the atoms' positions in its phases, so e already holds the phase factor through which the atoms interfere. S(Q, E) is the sum of the strengths in an energy bin, averaged over the directions of Q, and divided by N and by the bin's width. Modes under 0.1 THz are left out.

### Polymorph S91

The phonons are the learned potential's, from a supercell of 2760 atoms. In each of 40 shells of Q, 0.25 1/Å thick, 100 vectors were drawn at random. The table gives S(Q, E) in thousandths of fm² per meV and atom, averaged over ranges of Q in 1/Å. Empty rows are skipped. Below the optical modes the scattering comes from few of the vectors, and is the least sure. Warming fills the low modes, but its thermal factor also weakens every one-phonon line, so the warm spectrum can lie under the cold one at high energies.

| Energy (meV) | 20 K, Q 0 to 2 | 20 K, Q 2 to 4 | 20 K, Q 4 to 6 | 20 K, Q 6 to 8 | 20 K, Q 8 to 10 | 300 K, Q 2 to 10 |
| --- | --- | --- | --- | --- | --- | --- |
| 0.0 to 2.6 | 0.7 | 5.3 | 8.6 | 26.4 | 35.1 | 128.4 |
| 2.6 to 5.3 | 2.2 | 25.0 | 59.3 | 125.9 | 182.6 | 368.1 |
| 5.3 to 7.9 | 2.3 | 22.3 | 61.7 | 113.7 | 161.4 | 246.1 |
| 7.9 to 10.5 | 2.4 | 21.2 | 58.4 | 106.1 | 158.0 | 186.4 |
| 10.5 to 13.1 | 2.2 | 22.9 | 60.1 | 110.3 | 159.8 | 148.1 |
| 13.1 to 15.8 | 1.5 | 17.1 | 44.5 | 85.0 | 112.0 | 96.8 |
| 15.8 to 18.4 | 1.4 | 15.3 | 40.1 | 75.7 | 103.8 | 79.4 |
| 18.4 to 21.0 | 1.4 | 11.8 | 30.9 | 56.8 | 81.4 | 55.8 |
| 21.0 to 23.6 | 1.6 | 15.2 | 38.6 | 70.0 | 103.3 | 64.7 |
| 23.6 to 26.3 | 1.3 | 12.9 | 34.1 | 60.0 | 82.2 | 49.9 |
| 26.3 to 28.9 | 1.3 | 13.4 | 33.8 | 60.6 | 85.3 | 48.0 |
| 28.9 to 31.5 | 1.4 | 13.2 | 33.6 | 61.9 | 86.3 | 46.4 |
| 31.5 to 34.1 | 1.2 | 12.5 | 31.9 | 55.9 | 83.3 | 41.8 |
| 34.1 to 36.8 | 1.7 | 13.0 | 32.9 | 59.2 | 84.8 | 40.9 |
| 36.8 to 39.4 | 1.8 | 13.9 | 33.7 | 61.9 | 90.6 | 41.9 |
| 39.4 to 42.0 | 1.1 | 6.1 | 15.0 | 25.7 | 42.2 | 18.7 |
| 42.0 to 44.7 | 1.0 | 6.5 | 16.4 | 27.2 | 38.6 | 19.0 |
| 44.7 to 47.3 | 1.1 | 6.0 | 15.5 | 28.5 | 43.5 | 19.5 |
| 47.3 to 49.9 | 1.6 | 8.1 | 21.1 | 36.2 | 53.9 | 24.9 |
| 49.9 to 52.5 | 1.2 | 7.4 | 17.2 | 29.7 | 44.5 | 21.6 |
| 52.5 to 55.2 | 0.5 | 3.4 | 8.1 | 14.1 | 20.3 | 10.2 |
| 57.8 to 60.4 | 0.3 | 3.0 | 7.0 | 12.3 | 18.3 | 8.6 |
| 60.4 to 63.0 | 0.4 | 2.1 | 5.6 | 10.3 | 15.4 | 7.2 |
| 63.0 to 65.7 | 0.4 | 2.7 | 7.7 | 12.9 | 19.9 | 9.0 |
| 65.7 to 68.3 | 0.8 | 5.2 | 13.7 | 23.6 | 39.4 | 16.3 |
| 68.3 to 70.9 | 0.4 | 3.1 | 7.4 | 13.6 | 20.7 | 8.9 |
| 70.9 to 73.5 | 0.8 | 5.0 | 13.0 | 23.6 | 36.8 | 15.4 |
| 73.5 to 76.2 | 0.6 | 3.7 | 9.8 | 17.6 | 27.7 | 11.4 |
| 76.2 to 78.8 | 0.8 | 4.5 | 12.3 | 23.0 | 34.4 | 14.7 |
| 78.8 to 81.4 | 0.5 | 3.8 | 10.1 | 18.9 | 26.8 | 11.6 |
| 81.4 to 84.1 | 0.5 | 2.5 | 7.4 | 13.3 | 20.0 | 8.6 |
| 84.1 to 86.7 | 0.1 | 0.5 | 1.1 | 1.7 | 3.5 | 1.3 |
| 86.7 to 89.3 | 0.1 | 0.5 | 1.3 | 2.3 | 4.1 | 1.5 |
| 89.3 to 91.9 | 0.1 | 0.8 | 2.2 | 4.0 | 5.8 | 2.4 |
| 91.9 to 94.6 | 0.1 | 0.9 | 2.2 | 4.0 | 6.8 | 2.6 |
| 94.6 to 97.2 | 0.1 | 1.1 | 2.8 | 4.8 | 7.6 | 3.0 |
| 97.2 to 99.8 | 0.1 | 1.0 | 2.6 | 4.1 | 6.6 | 2.6 |
| 99.8 to 102.4 | 0.1 | 1.0 | 2.4 | 4.5 | 6.7 | 2.7 |
| 102.4 to 105.1 | 0.3 | 1.3 | 3.6 | 6.1 | 9.5 | 3.7 |
| 105.1 to 107.7 | 0.3 | 1.2 | 3.0 | 5.6 | 8.3 | 3.4 |
| 107.7 to 110.3 | 0.2 | 0.9 | 2.3 | 3.8 | 6.1 | 2.4 |
| 110.3 to 112.9 | 0.5 | 1.7 | 4.4 | 8.0 | 12.1 | 4.8 |
| 112.9 to 115.6 | 0.6 | 1.7 | 4.7 | 8.6 | 13.8 | 5.3 |
| 115.6 to 118.2 | 0.3 | 0.8 | 2.0 | 3.9 | 5.8 | 2.3 |
| 118.2 to 120.8 | 0.2 | 0.5 | 1.4 | 2.7 | 3.5 | 1.4 |

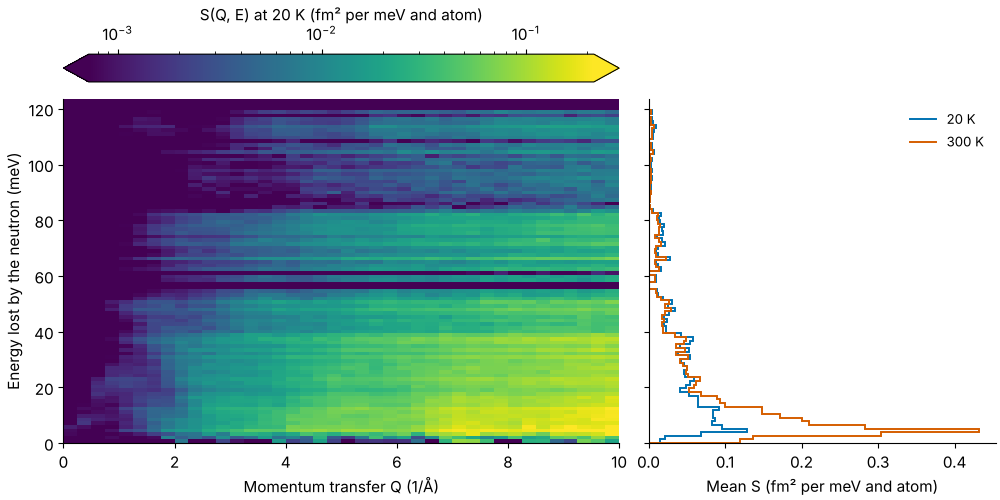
The coherent one-phonon scattering by a powder of S91 at 20 K (left, on a logarithmic scale), and its mean over Q from 2 to 10 1/Å at two temperatures (right). The speckle comes from sampling 100 vectors in each shell of Q.

These are the peaks of the mean spectrum at 20 K. A peak is a bin, 1.31 meV wide, that stands over three combined standard errors above the dip between it and any higher one. The search starts after the first bin that lies wholly above 0.1 THz, and at most the ten highest are listed.

| Energy (meV) | THz | S (fm² per meV and atom) | Standard error of S over ten batches of directions |
| --- | --- | --- | --- |
| 4.6 | 1.11 | 0.1284 | ±0.0014 |
| 12.5 | 3.02 | 0.0921 | ±0.0015 |
| 23.0 | 5.56 | 0.0598 | ±0.0006 |
| 26.9 | 6.51 | 0.0506 | ±0.0006 |
| 30.9 | 7.46 | 0.0547 | ±0.0009 |
| 33.5 | 8.10 | 0.0533 | ±0.0009 |
| 37.4 | 9.05 | 0.0582 | ±0.0007 |
| 47.9 | 11.59 | 0.0344 | ±0.0006 |
| 50.6 | 12.23 | 0.0311 | ±0.0006 |
| 66.3 | 16.04 | 0.0282 | ±0.0005 |

### Limits

The bars cover the sampling alone. Incoherent scattering, absorption, scattering by several phonons and the modes' widths are left out, as is which Q and E an instrument can reach. No separate long-range electric term is added to the phonons, so the splitting of longitudinal from transverse optical modes is missing at Γ and rough near it.

## Powder patterns and thermal motion of polymorph S91

DFT here is VASP in r²SCAN+rVV10.

The phonons here are calculated in the learned interatomic potential that was used for the structure search.

A powder pattern is how a laboratory would recognise the phase. The lines' places follow from the cell by Bragg's law, λ = 2d sin θ, and their strengths from the structure factor F = Σ f·exp(−2π² g·U·g)·exp(2πi g·r), summed over the atoms. Here g is the reciprocal vector of length 1/d, r an atom's place, U its tensor of mean square displacements, and f its scattering strength. For X-rays f starts at the atomic number and falls with sin θ/λ, and for neutrons it's a fixed length, which doesn't grow with the atomic number. Both come from standard tables for neutral, natural atoms. The wavelength is set to λ = 1.5406 Å (copper Kα₁) throughout.

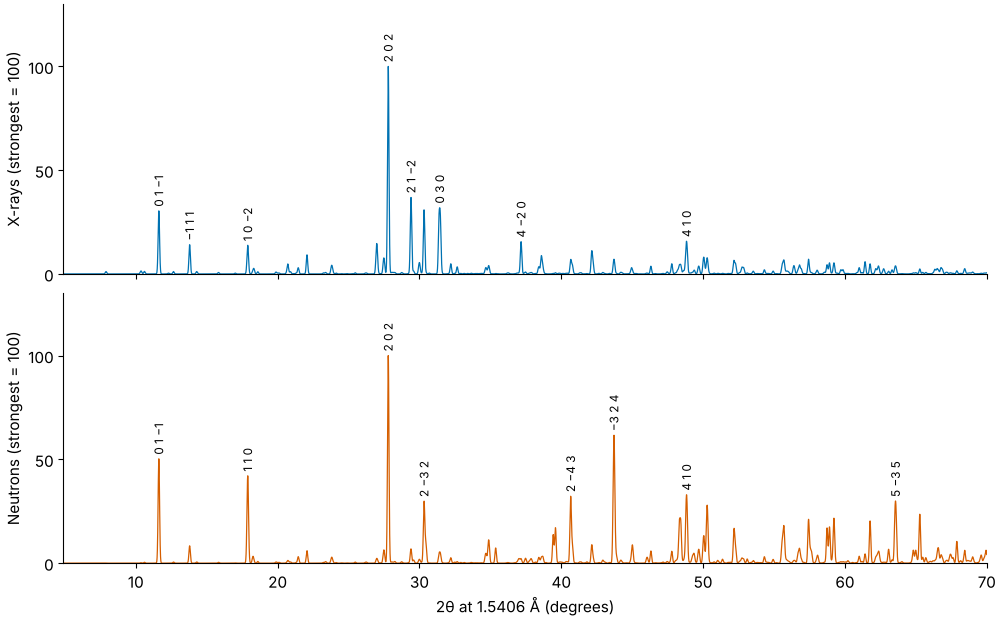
The calculated powder pattern of S91, for X-rays (top) and neutrons (bottom). Lines are given a full width of 0.12°, and some strong peaks are labelled, in the conventional cell of S91, by the reflection that adds the most at their top.

### Polymorph S91

DFT's static cell, in P1, has a = 9.656, b = 9.809 and c = 11.417 Å, with α = 99.9°, β = 91.4° and γ = 117.5°. The thermal strain comes from the learned potential's phonons in twelve strained cells. To first order it is the elastic compliance times Σ E·γ/V, where E is a mode's energy with its zero-point part, γ its Grüneisen tensor and V the volume. At 300 K that gives 0.18%, 0.70% and 0.24% along a, b and c. The cell then has a = 9.674, b = 9.878 and c = 11.444 Å, with α = 100.2°, β = 91.2° and γ = 117.8°, which is 0.8% larger in volume. The fractional coordinates are left as DFT's.

#### Thermal motion

An atom of mass m has U = Σ E·e·e*/(m·ω²), averaged over the mesh's wave vectors and summed over the branches, where E is a mode's energy with its zero-point part and e the atom's part of its eigenvector. These come from the learned potential's harmonic phonons, on a mesh of 8×8×6. A finite mesh misses a little of the longest waves' motion. At 300 K the distinct sites have the following, in Å², with B = 8π²U for the mean.

| Element and Wyckoff letter | x | y | z | Least U | Middle | Greatest | Mean U | B |
| --- | --- | --- | --- | --- | --- | --- | --- | --- |
| O a | 0.5005 | 0.6319 | 0.1985 | 0.0060 | 0.0190 | 0.0206 | 0.0152 | 1.20 |
| O a | 0.1553 | 0.7051 | 0.1499 | 0.0054 | 0.0119 | 0.0144 | 0.0106 | 0.84 |
| O a | 0.8689 | 0.9692 | 0.0203 | 0.0053 | 0.0065 | 0.0080 | 0.0066 | 0.52 |
| O a | 0.8313 | 0.3778 | 0.3126 | 0.0049 | 0.0076 | 0.0087 | 0.0071 | 0.56 |
| O a | 0.4353 | 0.6343 | 0.8564 | 0.0058 | 0.0072 | 0.0128 | 0.0086 | 0.68 |
| O a | 0.0268 | 0.2644 | 0.0408 | 0.0058 | 0.0075 | 0.0161 | 0.0098 | 0.78 |
| O a | 0.2316 | 0.6865 | 0.4913 | 0.0060 | 0.0071 | 0.0159 | 0.0096 | 0.76 |
| O a | 0.6636 | 0.0776 | 0.2885 | 0.0057 | 0.0075 | 0.0128 | 0.0087 | 0.68 |
| O a | 0.4087 | 0.0301 | 0.1476 | 0.0048 | 0.0119 | 0.0147 | 0.0105 | 0.83 |
| O a | 0.3740 | 0.4978 | 0.4102 | 0.0049 | 0.0112 | 0.0172 | 0.0111 | 0.88 |
| O a | 0.2750 | 0.3023 | 0.1959 | 0.0050 | 0.0119 | 0.0183 | 0.0117 | 0.93 |
| O a | 0.3032 | 0.8191 | 0.9397 | 0.0049 | 0.0120 | 0.0164 | 0.0111 | 0.88 |
| O a | 0.8583 | 0.2940 | 0.8523 | 0.0050 | 0.0126 | 0.0164 | 0.0113 | 0.90 |
| O a | 0.4853 | 0.3712 | 0.8225 | 0.0052 | 0.0115 | 0.0145 | 0.0104 | 0.82 |
| O a | 0.1891 | 0.6142 | 0.6969 | 0.0048 | 0.0066 | 0.0090 | 0.0068 | 0.54 |
| O a | 0.1623 | 0.0466 | 0.9811 | 0.0049 | 0.0072 | 0.0081 | 0.0067 | 0.53 |
| O a | 0.7651 | 0.2926 | 0.5137 | 0.0057 | 0.0077 | 0.0170 | 0.0101 | 0.80 |
| O a | 0.3486 | 0.9095 | 0.7029 | 0.0059 | 0.0072 | 0.0161 | 0.0097 | 0.77 |
| O a | 0.5784 | 0.3760 | 0.1540 | 0.0065 | 0.0076 | 0.0166 | 0.0102 | 0.81 |
| O a | 0.9928 | 0.7550 | 0.9691 | 0.0056 | 0.0075 | 0.0183 | 0.0105 | 0.83 |
| O a | 0.7335 | 0.6932 | 0.8153 | 0.0049 | 0.0125 | 0.0155 | 0.0110 | 0.87 |
| O a | 0.7155 | 0.1838 | 0.0676 | 0.0048 | 0.0111 | 0.0144 | 0.0101 | 0.80 |
| O a | 0.6094 | 0.9681 | 0.8628 | 0.0048 | 0.0107 | 0.0143 | 0.0099 | 0.78 |
| O a | 0.6220 | 0.4726 | 0.6052 | 0.0051 | 0.0125 | 0.0149 | 0.0108 | 0.85 |
| O a | 0.1687 | 0.9487 | 0.5218 | 0.0062 | 0.0195 | 0.0199 | 0.0152 | 1.20 |
| O a | 0.8124 | 0.0290 | 0.4831 | 0.0054 | 0.0122 | 0.0144 | 0.0106 | 0.84 |
| O a | 0.5377 | 0.2867 | 0.3557 | 0.0052 | 0.0061 | 0.0109 | 0.0074 | 0.59 |
| O a | 0.4874 | 0.7040 | 0.6487 | 0.0049 | 0.0068 | 0.0075 | 0.0064 | 0.51 |
| O a | 0.1114 | 0.9746 | 0.1872 | 0.0056 | 0.0074 | 0.0151 | 0.0094 | 0.74 |
| O a | 0.6790 | 0.5851 | 0.3791 | 0.0062 | 0.0080 | 0.0162 | 0.0101 | 0.80 |
| O a | 0.9093 | 0.0340 | 0.8154 | 0.0058 | 0.0078 | 0.0161 | 0.0099 | 0.78 |
| O a | 0.3182 | 0.4051 | 0.6373 | 0.0057 | 0.0071 | 0.0136 | 0.0088 | 0.70 |
| O a | 0.0683 | 0.3442 | 0.4814 | 0.0049 | 0.0125 | 0.0156 | 0.0110 | 0.87 |
| O a | 0.0463 | 0.8479 | 0.7399 | 0.0051 | 0.0130 | 0.0217 | 0.0132 | 1.05 |
| O a | 0.9328 | 0.6293 | 0.5268 | 0.0050 | 0.0129 | 0.0222 | 0.0134 | 1.06 |
| O a | 0.9667 | 0.1442 | 0.2693 | 0.0048 | 0.0126 | 0.0150 | 0.0108 | 0.85 |
| K a | 0.2581 | 0.5145 | 0.0199 | 0.0088 | 0.0164 | 0.0220 | 0.0157 | 1.24 |
| K a | 0.5908 | 0.8531 | 0.0812 | 0.0076 | 0.0150 | 0.0159 | 0.0128 | 1.01 |
| K a | 0.0714 | 0.1420 | 0.6551 | 0.0088 | 0.0163 | 0.0225 | 0.0159 | 1.25 |
| K a | 0.2586 | 0.1787 | 0.4105 | 0.0075 | 0.0150 | 0.0175 | 0.0133 | 1.05 |
| Rb a | 0.4017 | 0.8427 | 0.3403 | 0.0079 | 0.0144 | 0.0514 | 0.0246 | 1.94 |
| Rb a | 0.5910 | 0.1793 | 0.6848 | 0.0086 | 0.0135 | 0.0198 | 0.0140 | 1.10 |
| Rb a | 0.7531 | 0.4856 | 0.9848 | 0.0084 | 0.0136 | 0.0176 | 0.0132 | 1.04 |
| Rb a | 0.9116 | 0.8340 | 0.3389 | 0.0077 | 0.0147 | 0.0324 | 0.0183 | 1.44 |
| Ta a | 0.4060 | 0.8023 | 0.8034 | 0.0042 | 0.0047 | 0.0068 | 0.0052 | 0.41 |
| Ta a | 0.6070 | 0.2091 | 0.2028 | 0.0045 | 0.0048 | 0.0072 | 0.0055 | 0.43 |
| Ta a | 0.1910 | 0.8680 | 0.0706 | 0.0043 | 0.0055 | 0.0065 | 0.0055 | 0.43 |
| Ta a | 0.4868 | 0.4755 | 0.2679 | 0.0047 | 0.0059 | 0.0069 | 0.0058 | 0.46 |
| Ta a | 0.7285 | 0.4599 | 0.4714 | 0.0046 | 0.0049 | 0.0074 | 0.0056 | 0.44 |
| Ta a | 0.9329 | 0.8659 | 0.8682 | 0.0045 | 0.0049 | 0.0074 | 0.0056 | 0.44 |
| Ta a | 0.5165 | 0.5285 | 0.7401 | 0.0046 | 0.0054 | 0.0063 | 0.0054 | 0.43 |
| Ta a | 0.8292 | 0.1378 | 0.9360 | 0.0041 | 0.0056 | 0.0072 | 0.0056 | 0.44 |
| Ta a | 0.0721 | 0.1362 | 0.1333 | 0.0044 | 0.0047 | 0.0073 | 0.0055 | 0.43 |
| Ta a | 0.2636 | 0.5239 | 0.5377 | 0.0042 | 0.0048 | 0.0068 | 0.0053 | 0.41 |
| Ta a | 0.8512 | 0.1913 | 0.4021 | 0.0042 | 0.0058 | 0.0064 | 0.0055 | 0.43 |
| Ta a | 0.1419 | 0.7957 | 0.6008 | 0.0052 | 0.0055 | 0.0063 | 0.0057 | 0.45 |
| Au a | 0.9974 | 0.5388 | 0.2324 | 0.0049 | 0.0091 | 0.0096 | 0.0079 | 0.62 |
| Au a | 0.0225 | 0.4545 | 0.7745 | 0.0046 | 0.0095 | 0.0097 | 0.0079 | 0.63 |
| Au a | 0.3262 | 0.2080 | 0.9022 | 0.0046 | 0.0092 | 0.0097 | 0.0078 | 0.62 |
| Au a | 0.6542 | 0.8650 | 0.5665 | 0.0048 | 0.0090 | 0.0096 | 0.0078 | 0.61 |

| T (K) | Mean U of O | Mean U of K | Mean U of Rb | Mean U of Ta | Mean U of Au |
| --- | --- | --- | --- | --- | --- |
| 0 | 0.0034 | 0.0034 | 0.0025 | 0.0008 | 0.0011 |
| 100 | 0.0048 | 0.0057 | 0.0062 | 0.0020 | 0.0028 |
| 200 | 0.0073 | 0.0099 | 0.0118 | 0.0037 | 0.0053 |
| 300 | 0.0101 | 0.0144 | 0.0175 | 0.0055 | 0.0079 |
| 400 | 0.0131 | 0.0191 | 0.0232 | 0.0073 | 0.0104 |
| 600 | 0.0191 | 0.0284 | 0.0348 | 0.0109 | 0.0156 |
| 900 | 0.0283 | 0.0424 | 0.0521 | 0.0163 | 0.0234 |

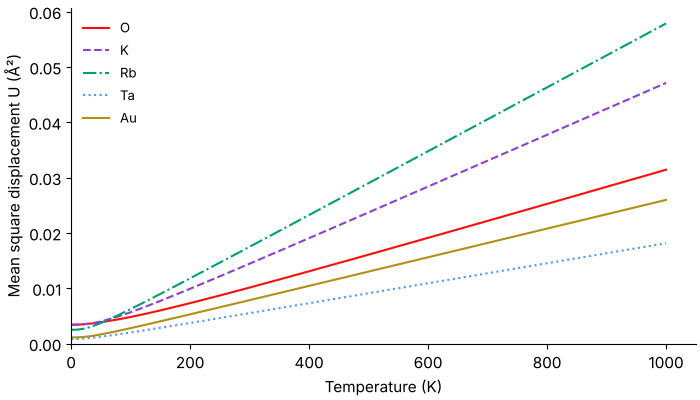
The harmonic mean square displacement along one direction in S91, averaged over directions and over each element's atoms. What remains at 0 K is zero-point motion.

#### The strongest X-ray line, worked through

For 2 0 2, d = 3.2069 Å, so 2θ = 27.80° and sin θ/λ = 0.1559 per Å. Each element's sum is over its atoms in the calculated cell of 60, and holds their phases and thermal factors.

| Element | f (electrons) | Sum, real part | Imaginary part |
| --- | --- | --- | --- |
| O | 6.37 | −5.781 | −0.293 |
| K | 15.07 | −2.881 | 1.579 |
| Rb | 31.40 | −3.792 | −0.068 |
| Ta | 64.77 | −10.711 | −0.696 |
| Au | 70.91 | −3.630 | 0.317 |

Adding f times each sum gives |F| = 1150.5 electrons. The line's strength is |F|² times the number of equivalent reflections, 2, times the Lorentz and polarisation factor (1 + cos²2θ)/(sin²θ·cos θ) = 31.8. Neutrons have the same form without the factor 1 + cos²2θ.

#### Lines

From 2θ = 3.1° to 70°, 238 distinct reflections reach 1% of the strongest for X-rays or for neutrons. These are the 150 strongest. Reflections that overlap are listed apart.

| h k l | d (Å) | 2θ (°) | Equivalents | X-ray F (electrons) | X-ray strength (strongest = 100) | Neutron F (fm) | Neutron strength (strongest = 100) |
| --- | --- | --- | --- | --- | --- | --- | --- |
| 0 1 −1 | 7.6066 | 11.62 | 2 | 364.0 | 60.4 | 73.7 | 100.0 |
| 1 0 1 | 6.4138 | 13.80 | 2 | 207.9 | 13.9 | 25.0 | 8.2 |
| −1 1 1 | 6.4130 | 13.80 | 2 | 209.5 | 14.1 | 25.4 | 8.4 |
| 1 1 0 | 4.9592 | 17.87 | 2 | 277.9 | 14.7 | 75.7 | 45.1 |
| 1 0 −2 | 4.9479 | 17.91 | 2 | 282.6 | 15.1 | 76.3 | 45.7 |
| 1 −2 0 | 4.8592 | 18.24 | 2 | 89.8 | 1.5 | 21.4 | 3.5 |
| 1 −1 2 | 4.8494 | 18.28 | 2 | 91.6 | 1.5 | 20.4 | 3.1 |
| 2 −1 0 | 4.8348 | 18.34 | 2 | 147.6 | 3.9 | 11.9 | 1.1 |
| 0 1 2 | 4.2848 | 20.71 | 2 | 253.2 | 9.0 | 18.8 | 2.1 |
| 2 0 −1 | 4.1387 | 21.45 | 2 | 213.6 | 5.9 | 33.5 | 6.2 |
| 2 −2 1 | 4.0243 | 22.07 | 2 | 371.0 | 16.9 | 45.4 | 10.8 |
| 0 2 1 | 3.7379 | 23.79 | 2 | 220.6 | 5.1 | 27.9 | 3.5 |
| 0 0 3 | 3.7286 | 23.85 | 2 | 214.0 | 4.8 | 26.9 | 3.3 |
| 1 2 −1 | 3.3044 | 26.96 | 2 | 453.5 | 16.6 | 26.4 | 2.5 |
| 1 1 −3 | 3.2979 | 27.01 | 2 | 452.8 | 16.5 | 25.1 | 2.2 |
| 1 −3 1 | 3.2452 | 27.46 | 2 | 321.8 | 8.0 | 44.0 | 6.6 |
| 1 −2 3 | 3.2393 | 27.51 | 2 | 333.2 | 8.6 | 45.7 | 7.1 |
| 2 0 2 | 3.2069 | 27.80 | 2 | 1150.5 | 100.0 | 172.7 | 100.0 |
| −2 2 2 | 3.2065 | 27.80 | 2 | 1143.2 | 98.7 | 171.8 | 98.9 |
| 2 1 −2 | 3.0352 | 29.40 | 2 | 1040.8 | 72.6 | 65.6 | 13.0 |
| 2 1 1 | 2.9793 | 29.97 | 2 | 302.5 | 5.9 | 25.4 | 1.9 |
| −2 1 3 | 2.9743 | 30.02 | 2 | 311.3 | 6.2 | 27.3 | 2.2 |
| 2 −3 2 | 2.9453 | 30.32 | 2 | 988.9 | 61.4 | 142.7 | 57.9 |
| −2 3 1 | 2.9355 | 30.43 | 2 | 103.8 | 0.7 | 59.3 | 9.9 |
| 2 −1 3 | 2.9313 | 30.47 | 2 | 105.8 | 0.7 | 61.3 | 10.6 |
| 0 3 0 | 2.8485 | 31.38 | 2 | 909.8 | 48.3 | 55.1 | 8.1 |
| 0 1 −4 | 2.8403 | 31.47 | 2 | 910.8 | 48.0 | 55.9 | 8.3 |
| 3 −3 0 | 2.7778 | 32.20 | 2 | 300.4 | 5.0 | 33.6 | 2.9 |
| 3 −2 2 | 2.7760 | 32.22 | 2 | 299.4 | 4.9 | 30.6 | 2.4 |
| 1 1 3 | 2.7396 | 32.66 | 2 | 241.2 | 3.1 | 14.1 | 0.5 |
| −1 2 3 | 2.7394 | 32.66 | 2 | 254.1 | 3.5 | 17.6 | 0.8 |
| 1 2 2 | 2.5870 | 34.65 | 2 | 278.3 | 3.6 | 51.9 | 6.0 |
| −1 1 4 | 2.5823 | 34.71 | 2 | 280.1 | 3.7 | 49.8 | 5.5 |
| −1 3 2 | 2.5724 | 34.85 | 2 | 322.7 | 4.8 | 77.4 | 13.1 |
| 1 0 4 | 2.5680 | 34.91 | 2 | 321.8 | 4.8 | 79.0 | 13.7 |
| 0 3 −3 | 2.5355 | 35.37 | 2 | 101.7 | 0.5 | 82.6 | 14.6 |
| 2 −4 0 | 2.4296 | 36.97 | 2 | 118.3 | 0.6 | 36.8 | 2.7 |
| 2 −2 4 | 2.4247 | 37.05 | 2 | 125.0 | 0.6 | 40.0 | 3.1 |
| 4 −2 0 | 2.4174 | 37.16 | 2 | 873.2 | 30.8 | 45.8 | 4.1 |
| 1 −4 2 | 2.3433 | 38.38 | 2 | 314.1 | 3.7 | 39.6 | 2.9 |
| 1 −3 4 | 2.3399 | 38.44 | 2 | 321.7 | 3.9 | 41.5 | 3.2 |
| 3 −4 1 | 2.3320 | 38.58 | 2 | 499.1 | 9.3 | 39.8 | 2.9 |
| 3 −3 3 | 2.3298 | 38.61 | 2 | 486.6 | 8.8 | 38.3 | 2.7 |
| −4 1 1 | 2.3247 | 38.70 | 2 | 375.9 | 5.2 | 55.7 | 5.6 |
| 4 −3 1 | 2.2835 | 39.43 | 2 | 103.3 | 0.4 | 124.4 | 27.1 |
| 2 2 −3 | 2.2746 | 39.59 | 2 | 182.4 | 1.2 | 139.4 | 33.8 |
| 2 −4 3 | 2.2174 | 40.66 | 2 | 392.7 | 5.1 | 171.4 | 48.7 |
| −1 4 1 | 2.2165 | 40.67 | 2 | 483.8 | 7.7 | 92.8 | 14.3 |
| 1 −1 5 | 2.2108 | 40.78 | 2 | 481.9 | 7.6 | 95.4 | 15.0 |
| 0 2 4 | 2.1424 | 42.15 | 2 | 822.3 | 20.6 | 104.0 | 16.8 |
| 3 0 3 | 2.1379 | 42.24 | 2 | 371.4 | 4.2 | 37.2 | 2.1 |
| −3 3 3 | 2.1377 | 42.24 | 2 | 373.5 | 4.2 | 38.7 | 2.3 |
| 3 1 2 | 2.0705 | 43.68 | 2 | 537.0 | 8.1 | 220.9 | 71.3 |
| −3 2 4 | 2.0678 | 43.74 | 2 | 543.2 | 8.3 | 222.0 | 71.9 |
| 0 3 3 | 2.0637 | 43.83 | 2 | 93.6 | 0.2 | 55.9 | 4.5 |
| 0 1 5 | 2.0606 | 43.90 | 2 | 102.0 | 0.3 | 55.3 | 4.4 |
| −4 4 1 | 2.0158 | 44.93 | 2 | 325.4 | 2.8 | 41.6 | 2.4 |
| 4 −4 2 | 2.0122 | 45.02 | 2 | 251.6 | 1.7 | 103.9 | 15.0 |
| 2 1 4 | 1.9588 | 46.31 | 2 | 381.2 | 3.6 | 63.9 | 5.4 |
| −2 3 4 | 1.9586 | 46.32 | 2 | 393.9 | 3.8 | 69.1 | 6.3 |
| 0 4 −4 | 1.9016 | 47.79 | 2 | 628.6 | 9.1 | 87.0 | 9.5 |
| 3 2 1 | 1.8820 | 48.32 | 2 | 573.2 | 7.4 | 170.3 | 35.6 |
| −3 1 5 | 1.8783 | 48.42 | 2 | 584.7 | 7.6 | 171.8 | 36.1 |
| 0 4 2 | 1.8689 | 48.68 | 2 | 222.6 | 1.1 | 51.9 | 3.3 |
| 4 1 0 | 1.8646 | 48.80 | 2 | 926.5 | 18.8 | 182.6 | 40.3 |
| 0 0 6 | 1.8643 | 48.81 | 2 | 224.6 | 1.1 | 52.2 | 3.3 |
| −4 1 4 | 1.8622 | 48.87 | 2 | 911.7 | 18.1 | 177.0 | 37.8 |
| −3 5 1 | 1.8490 | 49.24 | 2 | 185.3 | 0.7 | 65.6 | 5.1 |
| 3 −2 5 | 1.8458 | 49.33 | 2 | 191.7 | 0.8 | 65.1 | 5.0 |
| 1 4 −3 | 1.8346 | 49.65 | 2 | 450.7 | 4.3 | 79.8 | 7.5 |
| 1 3 −5 | 1.8324 | 49.72 | 2 | 460.3 | 4.4 | 81.9 | 7.9 |
| 4 −5 0 | 1.8223 | 50.01 | 2 | 665.4 | 9.2 | 113.4 | 14.9 |
| 4 −3 4 | 1.8203 | 50.07 | 2 | 676.7 | 9.5 | 116.9 | 15.8 |
| 1 −5 3 | 1.8141 | 50.25 | 2 | 678.4 | 9.4 | 171.9 | 34.0 |
| 1 −4 5 | 1.8120 | 50.31 | 2 | 666.1 | 9.1 | 169.1 | 32.8 |
| 4 1 −3 | 1.7773 | 51.37 | 2 | 140.0 | 0.4 | 54.3 | 3.3 |
| 2 3 2 | 1.7523 | 52.16 | 2 | 702.2 | 9.3 | 109.8 | 13.0 |
| 2 −5 4 | 1.7513 | 52.19 | 2 | 432.9 | 3.5 | 136.6 | 20.2 |
| −2 1 6 | 1.7483 | 52.28 | 2 | 691.4 | 8.9 | 109.7 | 13.0 |
| −2 5 2 | 1.7343 | 52.74 | 2 | 548.4 | 5.5 | 58.7 | 3.7 |
| 2 −1 6 | 1.7307 | 52.86 | 2 | 556.4 | 5.7 | 58.9 | 3.7 |
| 4 −5 3 | 1.7232 | 53.11 | 2 | 222.4 | 0.9 | 61.5 | 4.0 |
| 1 2 5 | 1.6876 | 54.31 | 2 | 343.9 | 2.0 | 55.8 | 3.2 |
| −1 3 5 | 1.6876 | 54.32 | 2 | 333.9 | 1.9 | 53.9 | 2.9 |
| 3 3 0 | 1.6531 | 55.55 | 2 | 320.6 | 1.7 | 99.4 | 9.7 |
| 2 4 −2 | 1.6522 | 55.58 | 2 | 605.6 | 6.0 | 87.3 | 7.4 |
| 1 3 4 | 1.6505 | 55.64 | 2 | 456.6 | 3.4 | 111.2 | 12.0 |
| 3 0 −6 | 1.6493 | 55.69 | 2 | 333.2 | 1.8 | 100.2 | 9.8 |
| 2 2 −6 | 1.6490 | 55.70 | 2 | 598.6 | 5.8 | 85.7 | 7.1 |
| −1 2 6 | 1.6484 | 55.72 | 2 | 457.5 | 3.4 | 109.8 | 11.7 |
| 3 3 −3 | 1.6309 | 56.37 | 2 | 537.5 | 4.6 | 35.8 | 1.2 |
| 3 2 −5 | 1.6294 | 56.43 | 2 | 537.8 | 4.6 | 32.7 | 1.0 |
| 2 −6 2 | 1.6226 | 56.68 | 2 | 449.4 | 3.1 | 91.1 | 7.9 |
| 3 −6 0 | 1.6197 | 56.79 | 2 | 537.1 | 4.5 | 62.4 | 3.7 |
| 2 −4 6 | 1.6196 | 56.80 | 2 | 455.3 | 3.2 | 94.0 | 8.3 |
| 3 −3 6 | 1.6165 | 56.92 | 2 | 539.1 | 4.5 | 63.5 | 3.8 |
| 4 0 4 | 1.6034 | 57.42 | 2 | 676.3 | 6.9 | 145.4 | 19.6 |
| −4 4 4 | 1.6032 | 57.43 | 2 | 658.4 | 6.6 | 142.5 | 18.8 |
| 5 −1 3 | 1.6015 | 57.50 | 2 | 146.9 | 0.3 | 55.3 | 2.8 |
| −5 4 3 | 1.6013 | 57.51 | 2 | 164.8 | 0.4 | 56.6 | 3.0 |
| 4 −6 1 | 1.5998 | 57.57 | 2 | 241.1 | 0.9 | 93.3 | 8.0 |
| 4 −4 5 | 1.5977 | 57.65 | 2 | 244.5 | 0.9 | 95.2 | 8.4 |
| 3 −5 5 | 1.5874 | 58.06 | 2 | 373.4 | 2.1 | 54.1 | 2.7 |
| −6 2 1 | 1.5866 | 58.09 | 2 | 130.8 | 0.3 | 68.5 | 4.3 |
| 1 5 −1 | 1.5707 | 58.74 | 2 | 774.3 | 8.6 | 192.3 | 33.1 |
| 1 2 −7 | 1.5665 | 58.91 | 2 | 778.5 | 8.7 | 195.1 | 33.9 |
| −5 5 2 | 1.5594 | 59.20 | 2 | 613.8 | 5.3 | 158.8 | 22.3 |
| 5 −2 4 | 1.5586 | 59.24 | 2 | 608.6 | 5.2 | 160.2 | 22.7 |
| 1 4 3 | 1.5473 | 59.71 | 2 | 528.4 | 3.9 | 37.5 | 1.2 |
| −1 1 7 | 1.5440 | 59.85 | 2 | 537.8 | 4.0 | 37.3 | 1.2 |
| 4 2 −4 | 1.5176 | 61.00 | 2 | 669.7 | 5.9 | 87.4 | 6.5 |
| 6 −2 2 | 1.5085 | 61.41 | 2 | 677.2 | 6.0 | 73.4 | 4.5 |
| −6 4 2 | 1.5084 | 61.42 | 2 | 664.9 | 5.8 | 71.8 | 4.3 |
| −6 1 2 | 1.5006 | 61.77 | 2 | 865.9 | 9.6 | 220.5 | 40.4 |
| 4 2 2 | 1.4897 | 62.28 | 2 | 289.6 | 1.1 | 66.2 | 3.6 |
| 1 5 −4 | 1.4878 | 62.36 | 2 | 196.3 | 0.5 | 58.5 | 2.8 |
| −4 2 6 | 1.4871 | 62.39 | 2 | 308.0 | 1.2 | 70.2 | 4.0 |
| 1 4 −6 | 1.4864 | 62.43 | 2 | 209.8 | 0.6 | 62.7 | 3.2 |
| −3 5 4 | 1.4807 | 62.69 | 2 | 487.7 | 3.0 | 26.0 | 0.6 |
| 3 0 6 | 1.4794 | 62.76 | 2 | 485.2 | 2.9 | 22.7 | 0.4 |
| 4 −6 4 | 1.4726 | 63.08 | 2 | 425.3 | 2.2 | 122.6 | 12.1 |
| 6 −5 2 | 1.4676 | 63.32 | 2 | 543.2 | 3.6 | 57.9 | 2.7 |
| −5 6 1 | 1.4633 | 63.52 | 2 | 647.4 | 5.1 | 219.6 | 38.4 |
| 5 −3 5 | 1.4618 | 63.60 | 2 | 643.3 | 5.0 | 221.9 | 39.2 |
| 3 4 −1 | 1.4372 | 64.82 | 2 | 289.3 | 1.0 | 122.1 | 11.5 |
| 3 1 −7 | 1.4339 | 64.99 | 2 | 292.1 | 1.0 | 121.9 | 11.5 |
| 0 3 6 | 1.4283 | 65.28 | 2 | 638.5 | 4.6 | 244.5 | 45.8 |
| 0 6 0 | 1.4243 | 65.48 | 2 | 356.8 | 1.4 | 83.3 | 5.3 |
| 0 2 −8 | 1.4201 | 65.70 | 2 | 352.4 | 1.4 | 81.7 | 5.1 |
| 3 −7 1 | 1.4080 | 66.33 | 2 | 606.3 | 4.0 | 49.2 | 1.8 |
| 3 −4 7 | 1.4051 | 66.49 | 2 | 596.7 | 3.9 | 43.5 | 1.4 |
| 0 4 5 | 1.4045 | 66.52 | 2 | 219.9 | 0.5 | 96.8 | 7.0 |
| −1 6 2 | 1.4032 | 66.59 | 2 | 473.2 | 2.4 | 76.9 | 4.4 |
| 0 2 7 | 1.4030 | 66.60 | 2 | 220.9 | 0.5 | 95.8 | 6.8 |
| −3 6 3 | 1.4003 | 66.75 | 2 | 574.9 | 3.6 | 69.0 | 3.5 |
| 1 −1 8 | 1.3996 | 66.79 | 2 | 475.7 | 2.5 | 77.1 | 4.4 |
| 3 −1 7 | 1.3979 | 66.88 | 2 | 579.9 | 3.6 | 69.8 | 3.6 |
| 6 −6 0 | 1.3889 | 67.37 | 2 | 180.9 | 0.3 | 67.5 | 3.3 |
| 6 −4 4 | 1.3880 | 67.42 | 2 | 195.2 | 0.4 | 71.4 | 3.7 |
| 2 5 −3 | 1.3867 | 67.49 | 2 | 241.6 | 0.6 | 84.1 | 5.2 |
| 2 3 −7 | 1.3843 | 67.62 | 2 | 244.3 | 0.6 | 82.5 | 5.0 |
| 6 0 −3 | 1.3796 | 67.89 | 2 | 522.3 | 2.9 | 168.6 | 20.6 |
| 2 2 6 | 1.3698 | 68.44 | 2 | 461.9 | 2.2 | 89.9 | 5.8 |
| −2 4 6 | 1.3697 | 68.44 | 2 | 446.3 | 2.1 | 80.2 | 4.6 |
| 5 2 −3 | 1.3604 | 68.97 | 2 | 319.6 | 1.0 | 68.5 | 3.3 |
| 5 1 −5 | 1.3595 | 69.03 | 2 | 315.1 | 1.0 | 70.3 | 3.5 |
| −2 5 5 | 1.3466 | 69.78 | 2 | 232.1 | 0.5 | 64.8 | 2.9 |
| 2 1 7 | 1.3454 | 69.86 | 2 | 230.0 | 0.5 | 64.3 | 2.9 |
| −4 7 1 | 1.3440 | 69.94 | 2 | 72.8 | 0.1 | 113.1 | 8.9 |
| 3 −7 4 | 1.3434 | 69.98 | 2 | 335.4 | 1.1 | 70.1 | 3.4 |

### Limits

Texture, absorption, anomalous scattering and diffuse scattering are left out. No separate long-range electric term is added to the phonons, so the splitting of longitudinal from transverse optical modes is missing at Γ and rough near it.

## Local structure and the atoms' vibrations of polymorph S91

The phonons here are calculated in the learned interatomic potential that was used for the structure search.

Total scattering and X-ray absorption fine structure see distances between atoms, blurred by vibration. Neighbours tend to move together, so the blur is less than their separate motions would give. For two atoms joined by the unit vector d, the mean square relative displacement is σ² = d·U₁·d + d·U₂·d − 2⟨(d·u₁)(d·u₂)⟩, where U is an atom's own mean square displacement and the last term is summed over all the phonons with their phases.

### Polymorph S91

The phonons are the learned potential's, from a supercell of 2760 atoms and a mesh of 8×8×6 wave vectors. Distances are those of its static structure, with no thermal expansion.

#### Near contacts

Each row is a set of contacts that symmetry makes equal, in the first shell of its two elements. Two elements are listed if their shortest distance is within 1.25 times the larger of their nearest-neighbour distances. A shell ends at the widest gap in their distances that begins within 1.35 times the shortest. σ² is in Å². The last column is the share of the two atoms' separate motion at 300 K that their moving together removes.

| Pair | Length (Å) | In the primitive cell | σ² at 20 K | σ² at 100 K | σ² at 200 K | σ² at 300 K | σ² at 450 K | σ² at 600 K | Correlation |
| --- | --- | --- | --- | --- | --- | --- | --- | --- | --- |
| K–O | 2.486 | 1 | 0.0040 | 0.0043 | 0.0055 | 0.0070 | 0.0097 | 0.0125 | 56% |
| K–O | 2.492 | 1 | 0.0040 | 0.0043 | 0.0055 | 0.0071 | 0.0098 | 0.0127 | 54% |
| K–O | 2.531 | 1 | 0.0044 | 0.0050 | 0.0067 | 0.0088 | 0.0124 | 0.0161 | 43% |
| K–O | 2.545 | 1 | 0.0045 | 0.0051 | 0.0068 | 0.0090 | 0.0126 | 0.0164 | 43% |
| K–O | 2.578 | 1 | 0.0040 | 0.0047 | 0.0066 | 0.0088 | 0.0124 | 0.0161 | 44% |
| K–O | 2.598 | 1 | 0.0040 | 0.0048 | 0.0067 | 0.0091 | 0.0128 | 0.0167 | 42% |
| K–O | 2.614 | 1 | 0.0047 | 0.0055 | 0.0076 | 0.0102 | 0.0144 | 0.0188 | 44% |
| K–O | 2.623 | 1 | 0.0047 | 0.0055 | 0.0078 | 0.0105 | 0.0148 | 0.0193 | 42% |
| K–O | 2.726 | 1 | 0.0069 | 0.0085 | 0.0127 | 0.0177 | 0.0257 | 0.0338 | 51% |
| K–O | 2.744 | 1 | 0.0071 | 0.0089 | 0.0136 | 0.0190 | 0.0275 | 0.0363 | 47% |
| K–O | 2.748 | 1 | 0.0067 | 0.0083 | 0.0125 | 0.0174 | 0.0252 | 0.0332 | 46% |
| K–O | 2.758 | 1 | 0.0062 | 0.0080 | 0.0122 | 0.0171 | 0.0247 | 0.0325 | 31% |
| K–O | 2.793 | 1 | 0.0070 | 0.0086 | 0.0130 | 0.0182 | 0.0263 | 0.0346 | 33% |
| K–O | 2.796 | 1 | 0.0073 | 0.0093 | 0.0145 | 0.0204 | 0.0296 | 0.0390 | 40% |
| K–O | 2.828 | 1 | 0.0070 | 0.0097 | 0.0155 | 0.0219 | 0.0319 | 0.0421 | 24% |
| K–O | 2.889 | 1 | 0.0069 | 0.0092 | 0.0145 | 0.0205 | 0.0298 | 0.0393 | 18% |
| K–O | 2.891 | 1 | 0.0079 | 0.0105 | 0.0166 | 0.0235 | 0.0343 | 0.0453 | 19% |
| K–O | 2.895 | 1 | 0.0072 | 0.0090 | 0.0136 | 0.0191 | 0.0277 | 0.0365 | 22% |
| K–O | 2.934 | 1 | 0.0075 | 0.0096 | 0.0148 | 0.0208 | 0.0303 | 0.0399 | 15% |
| K–O | 2.953 | 1 | 0.0076 | 0.0108 | 0.0175 | 0.0250 | 0.0366 | 0.0483 | 11% |
| K–O | 3.034 | 1 | 0.0081 | 0.0108 | 0.0173 | 0.0245 | 0.0358 | 0.0473 | 12% |
| K–O | 3.039 | 1 | 0.0083 | 0.0110 | 0.0177 | 0.0252 | 0.0368 | 0.0486 | 13% |
| K–O | 3.044 | 1 | 0.0082 | 0.0110 | 0.0176 | 0.0249 | 0.0365 | 0.0482 | 11% |
| K–O | 3.045 | 1 | 0.0087 | 0.0125 | 0.0206 | 0.0295 | 0.0432 | 0.0572 | 5% |
| K–O | 3.069 | 1 | 0.0082 | 0.0112 | 0.0180 | 0.0256 | 0.0374 | 0.0494 | 10% |
| K–O | 3.116 | 1 | 0.0091 | 0.0133 | 0.0221 | 0.0317 | 0.0466 | 0.0617 | 0% |
| K–O | 3.127 | 1 | 0.0104 | 0.0166 | 0.0286 | 0.0415 | 0.0612 | 0.0812 | −9% |
| K–O | 3.202 | 1 | 0.0099 | 0.0155 | 0.0266 | 0.0384 | 0.0567 | 0.0751 | −9% |
| Rb–O | 2.556 | 1 | 0.0033 | 0.0036 | 0.0047 | 0.0061 | 0.0084 | 0.0108 | 62% |
| Rb–O | 2.588 | 1 | 0.0034 | 0.0038 | 0.0050 | 0.0066 | 0.0091 | 0.0118 | 57% |
| Rb–O | 2.616 | 1 | 0.0034 | 0.0040 | 0.0054 | 0.0071 | 0.0099 | 0.0129 | 56% |
| Rb–O | 2.618 | 1 | 0.0035 | 0.0040 | 0.0055 | 0.0073 | 0.0103 | 0.0133 | 58% |
| Rb–O | 2.642 | 1 | 0.0036 | 0.0042 | 0.0058 | 0.0078 | 0.0109 | 0.0142 | 55% |
| Rb–O | 2.644 | 1 | 0.0036 | 0.0043 | 0.0059 | 0.0079 | 0.0111 | 0.0145 | 53% |
| Rb–O | 2.663 | 1 | 0.0037 | 0.0043 | 0.0060 | 0.0080 | 0.0113 | 0.0147 | 53% |
| Rb–O | 2.680 | 1 | 0.0039 | 0.0045 | 0.0063 | 0.0084 | 0.0119 | 0.0155 | 51% |
| Rb–O | 2.776 | 1 | 0.0050 | 0.0062 | 0.0091 | 0.0125 | 0.0180 | 0.0236 | 61% |
| Rb–O | 2.784 | 1 | 0.0049 | 0.0060 | 0.0087 | 0.0120 | 0.0172 | 0.0226 | 54% |
| Rb–O | 2.808 | 1 | 0.0052 | 0.0063 | 0.0094 | 0.0129 | 0.0186 | 0.0244 | 52% |
| Rb–O | 2.811 | 1 | 0.0053 | 0.0069 | 0.0105 | 0.0146 | 0.0212 | 0.0278 | 57% |
| Rb–O | 2.819 | 1 | 0.0052 | 0.0065 | 0.0096 | 0.0133 | 0.0192 | 0.0252 | 51% |
| Rb–O | 2.821 | 1 | 0.0052 | 0.0065 | 0.0097 | 0.0135 | 0.0194 | 0.0255 | 51% |
| Rb–O | 2.843 | 1 | 0.0062 | 0.0090 | 0.0146 | 0.0207 | 0.0303 | 0.0400 | 58% |
| Rb–O | 2.918 | 1 | 0.0076 | 0.0139 | 0.0244 | 0.0355 | 0.0525 | 0.0697 | 48% |
| Rb–O | 3.057 | 1 | 0.0067 | 0.0094 | 0.0151 | 0.0215 | 0.0314 | 0.0415 | 16% |
| Rb–O | 3.073 | 1 | 0.0069 | 0.0101 | 0.0165 | 0.0236 | 0.0346 | 0.0458 | 18% |
| Rb–O | 3.083 | 1 | 0.0069 | 0.0103 | 0.0170 | 0.0243 | 0.0356 | 0.0472 | 18% |
| Rb–O | 3.092 | 1 | 0.0069 | 0.0098 | 0.0158 | 0.0226 | 0.0331 | 0.0437 | 13% |
| Rb–O | 3.123 | 1 | 0.0071 | 0.0104 | 0.0171 | 0.0245 | 0.0359 | 0.0475 | 6% |
| Rb–O | 3.181 | 1 | 0.0072 | 0.0110 | 0.0183 | 0.0263 | 0.0386 | 0.0511 | 3% |
| Rb–O | 3.272 | 1 | 0.0099 | 0.0200 | 0.0362 | 0.0531 | 0.0789 | 0.1048 | −23% |
| Ta–O | 1.793 | 1 | 0.0014 | 0.0014 | 0.0014 | 0.0015 | 0.0016 | 0.0019 | 87% |
| Ta–O | 1.797 | 1 | 0.0014 | 0.0014 | 0.0014 | 0.0015 | 0.0017 | 0.0019 | 87% |
| Ta–O | 1.847 | 1 | 0.0015 | 0.0015 | 0.0016 | 0.0017 | 0.0020 | 0.0023 | 85% |
| Ta–O | 1.854 | 1 | 0.0015 | 0.0015 | 0.0016 | 0.0017 | 0.0020 | 0.0024 | 85% |
| Ta–O | 1.864 | 1 | 0.0016 | 0.0016 | 0.0017 | 0.0018 | 0.0021 | 0.0025 | 84% |
| Ta–O | 1.865 | 1 | 0.0016 | 0.0016 | 0.0017 | 0.0018 | 0.0021 | 0.0025 | 85% |
| Ta–O | 1.866 | 1 | 0.0016 | 0.0017 | 0.0018 | 0.0020 | 0.0024 | 0.0029 | 79% |
| Ta–O | 1.870 | 1 | 0.0017 | 0.0017 | 0.0018 | 0.0021 | 0.0025 | 0.0030 | 79% |
| Ta–O | 1.875 | 1 | 0.0017 | 0.0017 | 0.0019 | 0.0021 | 0.0026 | 0.0031 | 80% |
| Ta–O | 1.877 | 1 | 0.0017 | 0.0017 | 0.0019 | 0.0021 | 0.0026 | 0.0032 | 80% |
| Ta–O | 1.879 | 1 | 0.0017 | 0.0018 | 0.0019 | 0.0022 | 0.0026 | 0.0032 | 77% |
| Ta–O | 1.880 | 1 | 0.0017 | 0.0018 | 0.0019 | 0.0022 | 0.0027 | 0.0032 | 78% |
| Ta–O | 1.883 | 1 | 0.0017 | 0.0018 | 0.0019 | 0.0022 | 0.0027 | 0.0033 | 79% |
| Ta–O | 1.884 | 1 | 0.0017 | 0.0018 | 0.0019 | 0.0022 | 0.0027 | 0.0033 | 78% |
| Ta–O | 1.888 | 1 | 0.0017 | 0.0018 | 0.0020 | 0.0022 | 0.0028 | 0.0034 | 78% |
| Ta–O | 1.889 | 1 | 0.0018 | 0.0018 | 0.0020 | 0.0023 | 0.0029 | 0.0036 | 77% |
| Ta–O | 1.889 | 1 | 0.0017 | 0.0018 | 0.0020 | 0.0023 | 0.0028 | 0.0034 | 78% |
| Ta–O | 1.907 | 1 | 0.0019 | 0.0019 | 0.0021 | 0.0023 | 0.0029 | 0.0036 | 83% |
| Ta–O | 1.909 | 1 | 0.0018 | 0.0019 | 0.0020 | 0.0023 | 0.0029 | 0.0035 | 83% |
| Ta–O | 1.913 | 1 | 0.0019 | 0.0019 | 0.0021 | 0.0024 | 0.0030 | 0.0037 | 79% |
| Ta–O | 1.922 | 1 | 0.0019 | 0.0020 | 0.0022 | 0.0025 | 0.0032 | 0.0039 | 78% |
| Ta–O | 1.926 | 1 | 0.0019 | 0.0020 | 0.0023 | 0.0028 | 0.0035 | 0.0044 | 72% |
| Ta–O | 1.927 | 1 | 0.0019 | 0.0020 | 0.0022 | 0.0026 | 0.0032 | 0.0040 | 78% |
| Ta–O | 1.933 | 1 | 0.0020 | 0.0020 | 0.0023 | 0.0026 | 0.0033 | 0.0040 | 77% |
| Ta–O | 1.938 | 1 | 0.0020 | 0.0021 | 0.0023 | 0.0027 | 0.0034 | 0.0042 | 77% |
| Ta–O | 1.938 | 1 | 0.0020 | 0.0021 | 0.0023 | 0.0027 | 0.0034 | 0.0042 | 77% |
| Ta–O | 1.941 | 1 | 0.0020 | 0.0021 | 0.0024 | 0.0028 | 0.0035 | 0.0044 | 78% |
| Ta–O | 1.943 | 1 | 0.0020 | 0.0020 | 0.0022 | 0.0026 | 0.0032 | 0.0040 | 80% |
| Ta–O | 1.947 | 1 | 0.0021 | 0.0021 | 0.0024 | 0.0027 | 0.0035 | 0.0043 | 81% |
| Ta–O | 1.949 | 1 | 0.0020 | 0.0021 | 0.0023 | 0.0027 | 0.0034 | 0.0043 | 82% |
| Ta–O | 1.951 | 1 | 0.0021 | 0.0022 | 0.0025 | 0.0029 | 0.0037 | 0.0046 | 77% |
| Ta–O | 1.953 | 1 | 0.0021 | 0.0022 | 0.0024 | 0.0028 | 0.0036 | 0.0045 | 81% |
| Ta–O | 1.955 | 1 | 0.0021 | 0.0021 | 0.0024 | 0.0028 | 0.0036 | 0.0044 | 81% |
| Ta–O | 1.958 | 1 | 0.0021 | 0.0022 | 0.0025 | 0.0029 | 0.0037 | 0.0046 | 80% |
| Ta–O | 1.958 | 1 | 0.0021 | 0.0021 | 0.0024 | 0.0027 | 0.0035 | 0.0043 | 79% |
| Ta–O | 1.962 | 1 | 0.0021 | 0.0021 | 0.0024 | 0.0028 | 0.0036 | 0.0044 | 81% |
| Ta–O | 1.965 | 1 | 0.0019 | 0.0020 | 0.0024 | 0.0028 | 0.0037 | 0.0046 | 74% |
| Ta–O | 1.967 | 1 | 0.0018 | 0.0020 | 0.0023 | 0.0027 | 0.0035 | 0.0043 | 75% |
| Ta–O | 1.975 | 1 | 0.0022 | 0.0023 | 0.0026 | 0.0031 | 0.0040 | 0.0051 | 78% |
| Ta–O | 1.978 | 1 | 0.0021 | 0.0022 | 0.0025 | 0.0029 | 0.0037 | 0.0047 | 76% |
| Ta–O | 1.982 | 1 | 0.0022 | 0.0023 | 0.0025 | 0.0030 | 0.0039 | 0.0048 | 78% |
| Ta–O | 1.984 | 1 | 0.0022 | 0.0023 | 0.0026 | 0.0031 | 0.0040 | 0.0050 | 78% |
| Ta–O | 1.989 | 1 | 0.0020 | 0.0021 | 0.0025 | 0.0030 | 0.0039 | 0.0049 | 70% |
| Ta–O | 1.992 | 1 | 0.0023 | 0.0024 | 0.0027 | 0.0033 | 0.0043 | 0.0054 | 77% |
| Ta–O | 1.992 | 1 | 0.0022 | 0.0023 | 0.0026 | 0.0031 | 0.0040 | 0.0050 | 74% |
| Ta–O | 1.995 | 1 | 0.0021 | 0.0023 | 0.0028 | 0.0035 | 0.0046 | 0.0059 | 66% |
| Ta–O | 1.996 | 1 | 0.0019 | 0.0021 | 0.0025 | 0.0030 | 0.0039 | 0.0050 | 72% |
| Ta–O | 2.000 | 1 | 0.0020 | 0.0021 | 0.0025 | 0.0031 | 0.0040 | 0.0050 | 70% |
| Ta–O | 2.011 | 1 | 0.0020 | 0.0022 | 0.0026 | 0.0032 | 0.0042 | 0.0053 | 70% |
| Ta–O | 2.018 | 1 | 0.0020 | 0.0022 | 0.0026 | 0.0032 | 0.0042 | 0.0053 | 69% |
| Ta–O | 2.022 | 1 | 0.0021 | 0.0023 | 0.0028 | 0.0034 | 0.0045 | 0.0057 | 66% |
| Ta–O | 2.026 | 1 | 0.0020 | 0.0022 | 0.0027 | 0.0034 | 0.0045 | 0.0057 | 70% |
| Ta–O | 2.027 | 1 | 0.0021 | 0.0022 | 0.0027 | 0.0033 | 0.0044 | 0.0055 | 67% |
| Ta–O | 2.041 | 1 | 0.0026 | 0.0028 | 0.0035 | 0.0044 | 0.0059 | 0.0076 | 57% |
| Ta–O | 2.046 | 1 | 0.0022 | 0.0024 | 0.0030 | 0.0038 | 0.0051 | 0.0065 | 63% |
| Ta–O | 2.066 | 1 | 0.0027 | 0.0029 | 0.0036 | 0.0046 | 0.0062 | 0.0079 | 57% |
| Ta–O | 2.093 | 1 | 0.0027 | 0.0030 | 0.0037 | 0.0047 | 0.0063 | 0.0081 | 56% |
| Ta–O | 2.110 | 1 | 0.0028 | 0.0031 | 0.0039 | 0.0049 | 0.0067 | 0.0086 | 56% |
| Ta–O | 2.176 | 1 | 0.0029 | 0.0033 | 0.0041 | 0.0052 | 0.0072 | 0.0092 | 50% |
| Ta–O | 2.193 | 1 | 0.0030 | 0.0034 | 0.0044 | 0.0056 | 0.0077 | 0.0100 | 46% |
| Ta–O | 2.195 | 1 | 0.0030 | 0.0034 | 0.0044 | 0.0056 | 0.0078 | 0.0100 | 48% |
| Ta–O | 2.199 | 1 | 0.0030 | 0.0034 | 0.0044 | 0.0056 | 0.0078 | 0.0100 | 48% |
| Ta–O | 2.201 | 1 | 0.0031 | 0.0036 | 0.0047 | 0.0061 | 0.0085 | 0.0109 | 45% |
| Ta–O | 2.207 | 1 | 0.0035 | 0.0041 | 0.0055 | 0.0074 | 0.0103 | 0.0134 | 46% |
| Ta–O | 2.225 | 1 | 0.0032 | 0.0036 | 0.0047 | 0.0061 | 0.0085 | 0.0110 | 44% |
| Ta–O | 2.264 | 1 | 0.0033 | 0.0039 | 0.0052 | 0.0068 | 0.0095 | 0.0124 | 40% |
| Ta–O | 2.274 | 1 | 0.0032 | 0.0038 | 0.0051 | 0.0067 | 0.0093 | 0.0121 | 47% |
| Ta–O | 2.279 | 1 | 0.0034 | 0.0040 | 0.0054 | 0.0072 | 0.0102 | 0.0132 | 45% |
| Ta–O | 2.285 | 1 | 0.0035 | 0.0042 | 0.0058 | 0.0077 | 0.0108 | 0.0141 | 35% |
| Ta–O | 2.313 | 1 | 0.0037 | 0.0045 | 0.0065 | 0.0088 | 0.0125 | 0.0163 | 37% |
| Au–O | 2.002 | 1 | 0.0019 | 0.0019 | 0.0021 | 0.0024 | 0.0030 | 0.0037 | 76% |
| Au–O | 2.004 | 1 | 0.0019 | 0.0019 | 0.0021 | 0.0024 | 0.0030 | 0.0036 | 75% |
| Au–O | 2.011 | 1 | 0.0019 | 0.0019 | 0.0022 | 0.0025 | 0.0032 | 0.0039 | 76% |
| Au–O | 2.012 | 1 | 0.0019 | 0.0020 | 0.0022 | 0.0025 | 0.0031 | 0.0038 | 75% |
| Au–O | 2.029 | 1 | 0.0020 | 0.0021 | 0.0023 | 0.0027 | 0.0034 | 0.0042 | 74% |
| Au–O | 2.035 | 1 | 0.0020 | 0.0020 | 0.0023 | 0.0028 | 0.0035 | 0.0044 | 74% |
| Au–O | 2.040 | 1 | 0.0020 | 0.0021 | 0.0024 | 0.0028 | 0.0036 | 0.0045 | 74% |
| Au–O | 2.044 | 1 | 0.0021 | 0.0022 | 0.0024 | 0.0028 | 0.0036 | 0.0044 | 72% |

Where a shell is narrow, a measurement sees its thermal σ² and the static variance of its lengths added together. By kind, and split at any gap of over 0.2 Å, these are:

| Pair | Contacts in the primitive cell | Mean length (Å) | Static variance (Å²) | Thermal σ² at 20 K (Å²) | At 300 K | Range of lengths (Å) | Range of σ² at 300 K |
| --- | --- | --- | --- | --- | --- | --- | --- |
| K–O | 28 | 2.825 | 0.0436 | 0.0068 | 0.0197 | 2.486 to 3.202 | 0.0070 to 0.0415 |
| Rb–O | 23 | 2.846 | 0.0435 | 0.0054 | 0.0170 | 2.556 to 3.272 | 0.0061 to 0.0531 |
| Ta–O | 70 | 1.995 | 0.0160 | 0.0022 | 0.0034 | 1.793 to 2.313 | 0.0015 to 0.0088 |
| Au–O | 8 | 2.022 | 0.0002 | 0.0019 | 0.0026 | 2.002 to 2.044 | 0.0024 to 0.0028 |

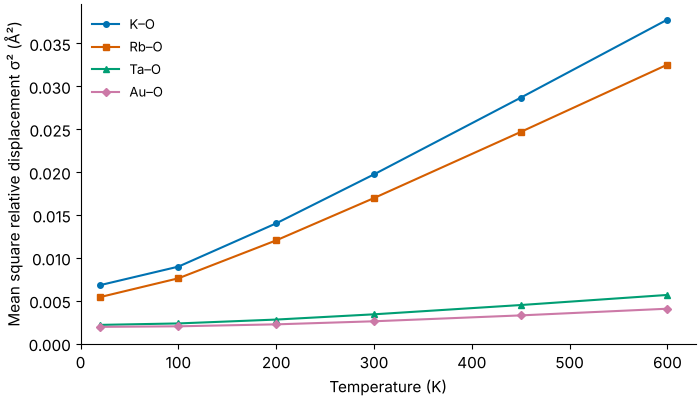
The mean σ² of each kind of near contact in S91. A stiff bond has a small value that rises slowly.

#### Pair distribution

Every pair within 13.5 Å adds a Gaussian of variance σ² at its distance. With ρᵢⱼ(r) the pairs of two elements per Å and per atom, each counted from both of its atoms, ρ the atoms per Å³ and w an element's weight, G(r) = Σ wᵢ·wⱼ·ρᵢⱼ(r)/(⟨w⟩²·r) − 4πr·ρ. Here ρ = 1/15.594. For X-rays w is taken as the atomic number, and for neutrons it is the natural element's scattering length in pymatgen's table. At 300 K, in 1/Å²:

| r (Å) | X-rays | neutrons |
| --- | --- | --- |
| 1.20 | −0.97 | −0.97 |
| 1.30 | −1.05 | −1.05 |
| 1.40 | −1.13 | −1.13 |
| 1.50 | −1.21 | −1.21 |
| 1.60 | −1.29 | −1.29 |
| 1.70 | −1.35 | −1.35 |
| 1.80 | −0.60 | −0.18 |
| 1.90 | 1.71 | 3.32 |
| 2.00 | 1.64 | 3.27 |
| 2.10 | −0.64 | −0.11 |
| 2.20 | −1.14 | −0.83 |
| 2.30 | −1.41 | −1.18 |
| 2.40 | −1.71 | −1.45 |
| 2.50 | −1.74 | −0.78 |
| 2.60 | −1.69 | 0.07 |
| 2.70 | −1.72 | 0.73 |
| 2.80 | −1.76 | 1.45 |
| 2.90 | −1.87 | 1.32 |
| 3.00 | −2.05 | 0.20 |
| 3.10 | −2.09 | −1.01 |
| 3.20 | −0.43 | −1.28 |
| 3.30 | 3.18 | −0.65 |
| 3.40 | 1.59 | −0.80 |
| 3.50 | 0.83 | −0.80 |
| 3.60 | 2.21 | −0.25 |
| 3.70 | 3.40 | 0.43 |
| 3.80 | 4.31 | 1.13 |
| 3.90 | 5.44 | 1.80 |
| 4.00 | 0.02 | 0.31 |
| 4.10 | −0.84 | −0.35 |
| 4.20 | −0.27 | −0.52 |
| 4.30 | 0.98 | −0.09 |
| 4.40 | 1.32 | 0.25 |
| 4.50 | 0.44 | 0.41 |
| 4.60 | −0.63 | 0.38 |
| 4.70 | −1.37 | 0.13 |
| 4.80 | −1.26 | 0.36 |
| 4.90 | −0.92 | 0.68 |
| 5.00 | −1.59 | 0.21 |
| 5.10 | −1.55 | −0.32 |
| 5.20 | −1.14 | −0.57 |
| 5.30 | −1.26 | −0.61 |
| 5.40 | −2.14 | −0.83 |
| 5.50 | −2.52 | −1.19 |
| 5.60 | −2.05 | −1.29 |
| 5.70 | −1.17 | −0.89 |
| 5.80 | −0.64 | −0.74 |
| 5.90 | −0.84 | −0.64 |
| 6.00 | −0.98 | −0.15 |
| 6.10 | −0.45 | 0.37 |
| 6.20 | −0.01 | 0.43 |
| 6.30 | 0.68 | 0.38 |
| 6.40 | 2.77 | 0.84 |
| 6.50 | 2.97 | 0.94 |
| 6.60 | 1.36 | 0.57 |
| 6.70 | 1.25 | 0.48 |
| 6.80 | 1.39 | 0.25 |
| 6.90 | 1.29 | 0.07 |
| 7.00 | 0.55 | −0.11 |
| 7.10 | −0.43 | −0.37 |
| 7.20 | −0.89 | −0.44 |
| 7.30 | −0.36 | −0.18 |
| 7.40 | 0.88 | 0.43 |
| 7.50 | 1.72 | 1.15 |
| 7.60 | 2.32 | 1.64 |
| 7.70 | 2.43 | 1.58 |
| 7.80 | 1.72 | 0.99 |
| 7.90 | 0.22 | −0.09 |
| 8.00 | −1.07 | −1.22 |

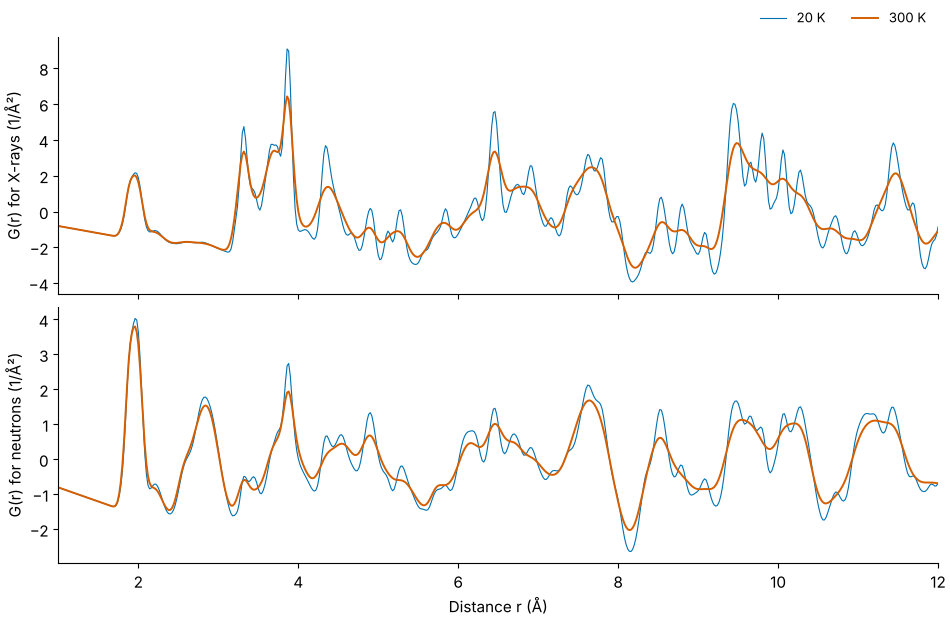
The reduced pair distribution function of S91 at 20 and 300 K, weighted for X-rays and for neutrons. The peaks' widths come from harmonic vibration alone, with no instrument's blur.

#### Kinetic energies and isotopes

An atom's kinetic energy K is half of its share of every mode's energy, and its mean force constant is its mass times its mean square angular frequency. K exceeds the classical 3kT/2 by an amount that, when hot, goes as the force constant over the mass, so among one element's sites the stiffest draws the heavy isotopes most. Modes too soft to count elsewhere are given their classical energy here. For a nominal isotope one unit heavier than the element's mean mass m, whether or not it has one, ln β = (K/kT − 3/2)/(m + 1), to first order in the mass. For the first site below at 300 K that is (55.134/25.852 − 1.5)/(16.00 + 1) = 37.22×10⁻³. Between two phases at equilibrium the difference of their 1000 ln β is the vibrational part of the fractionation, per thousand. In the heaviest elements the nucleus's size matters more.

| Element | Atoms | Nearest neighbour (Å) | K at 20 K (meV) | K at 300 K | K at 600 K | Force constant (N/m) | 1000 ln β at 300 K | At 600 K |
| --- | --- | --- | --- | --- | --- | --- | --- | --- |
| O | 1 | 1.793 | 39.562 | 55.134 | 86.919 | 251 | 37.22 | 10.65 |
| O | 1 | 1.864 | 42.401 | 55.665 | 87.020 | 252 | 38.43 | 10.77 |
| O | 1 | 2.093 | 43.139 | 54.400 | 85.970 | 220 | 35.55 | 9.57 |
| O | 1 | 2.029 | 42.171 | 54.059 | 85.814 | 216 | 34.77 | 9.40 |
| O | 1 | 1.938 | 44.167 | 56.153 | 87.121 | 252 | 39.54 | 10.88 |
| O | 1 | 1.941 | 44.455 | 56.664 | 87.434 | 261 | 40.70 | 11.24 |
| O | 1 | 1.909 | 44.993 | 57.026 | 87.673 | 267 | 41.52 | 11.51 |
| O | 1 | 1.927 | 44.822 | 56.495 | 87.315 | 257 | 40.32 | 11.10 |
| O | 1 | 1.889 | 39.313 | 54.012 | 86.106 | 228 | 34.67 | 9.73 |
| O | 1 | 1.866 | 40.730 | 55.147 | 86.822 | 248 | 37.25 | 10.54 |
| O | 1 | 1.884 | 39.860 | 54.735 | 86.594 | 242 | 36.31 | 10.28 |
| O | 1 | 1.889 | 39.396 | 54.314 | 86.325 | 234 | 35.35 | 9.98 |
| O | 1 | 1.854 | 44.144 | 56.950 | 87.818 | 274 | 41.35 | 11.68 |
| O | 1 | 1.847 | 44.077 | 56.928 | 87.815 | 274 | 41.30 | 11.67 |
| O | 1 | 2.004 | 43.872 | 55.226 | 86.495 | 234 | 37.43 | 10.17 |
| O | 1 | 2.012 | 43.816 | 55.113 | 86.421 | 232 | 37.17 | 10.09 |
| O | 1 | 1.913 | 44.870 | 56.968 | 87.644 | 267 | 41.39 | 11.48 |
| O | 1 | 1.907 | 44.275 | 56.530 | 87.381 | 260 | 40.39 | 11.18 |
| O | 1 | 1.947 | 43.923 | 56.216 | 87.165 | 253 | 39.68 | 10.93 |
| O | 1 | 1.922 | 44.792 | 56.984 | 87.655 | 267 | 41.43 | 11.49 |
| O | 1 | 1.870 | 39.546 | 54.416 | 86.392 | 236 | 35.58 | 10.05 |
| O | 1 | 1.926 | 38.480 | 53.313 | 85.668 | 215 | 33.08 | 9.23 |
| O | 1 | 1.879 | 39.646 | 54.169 | 86.191 | 230 | 35.02 | 9.82 |
| O | 1 | 1.875 | 39.597 | 54.364 | 86.349 | 235 | 35.47 | 10.00 |
| O | 1 | 1.797 | 39.768 | 55.082 | 86.856 | 249 | 37.10 | 10.58 |
| O | 1 | 1.865 | 42.170 | 55.569 | 86.971 | 250 | 38.21 | 10.71 |
| O | 1 | 2.041 | 42.572 | 54.316 | 85.955 | 220 | 35.36 | 9.56 |
| O | 1 | 2.044 | 43.462 | 54.661 | 86.123 | 224 | 36.14 | 9.75 |
| O | 1 | 1.938 | 44.713 | 56.558 | 87.360 | 259 | 40.46 | 11.15 |
| O | 1 | 1.943 | 44.927 | 56.948 | 87.609 | 265 | 41.35 | 11.44 |
| O | 1 | 1.951 | 44.420 | 56.663 | 87.440 | 261 | 40.70 | 11.25 |
| O | 1 | 1.933 | 44.215 | 56.237 | 87.178 | 254 | 39.73 | 10.95 |
| O | 1 | 1.883 | 39.682 | 54.481 | 86.421 | 237 | 35.73 | 10.09 |
| O | 1 | 1.877 | 39.656 | 54.946 | 86.776 | 247 | 36.79 | 10.49 |
| O | 1 | 1.888 | 39.272 | 54.607 | 86.556 | 241 | 36.02 | 10.24 |
| O | 1 | 1.880 | 39.587 | 54.323 | 86.309 | 233 | 35.37 | 9.96 |
| K | 1 | 2.492 | 13.221 | 40.484 | 78.421 | 54 | 1.65 | 0.42 |
| K | 1 | 2.545 | 13.941 | 40.623 | 78.491 | 58 | 1.78 | 0.45 |
| K | 1 | 2.486 | 13.022 | 40.439 | 78.398 | 52 | 1.60 | 0.41 |
| K | 1 | 2.531 | 13.840 | 40.603 | 78.481 | 58 | 1.76 | 0.45 |
| Rb | 1 | 2.588 | 8.747 | 39.611 | 77.977 | 57 | 0.37 | 0.09 |
| Rb | 1 | 2.642 | 9.478 | 39.667 | 78.005 | 61 | 0.40 | 0.10 |
| Rb | 1 | 2.616 | 9.879 | 39.751 | 78.048 | 67 | 0.44 | 0.11 |
| Rb | 1 | 2.556 | 9.279 | 39.700 | 78.022 | 63 | 0.41 | 0.10 |
| Ta | 1 | 1.879 | 17.571 | 42.481 | 79.511 | 573 | 0.79 | 0.21 |
| Ta | 1 | 1.889 | 17.105 | 42.247 | 79.375 | 532 | 0.74 | 0.19 |
| Ta | 1 | 1.864 | 17.067 | 42.380 | 79.462 | 559 | 0.77 | 0.20 |
| Ta | 1 | 1.793 | 16.971 | 42.654 | 79.644 | 618 | 0.82 | 0.22 |
| Ta | 1 | 1.875 | 17.454 | 42.460 | 79.498 | 569 | 0.78 | 0.21 |
| Ta | 1 | 1.870 | 17.543 | 42.515 | 79.530 | 579 | 0.79 | 0.21 |
| Ta | 1 | 1.847 | 17.067 | 42.385 | 79.468 | 562 | 0.77 | 0.20 |
| Ta | 1 | 1.854 | 16.944 | 42.340 | 79.441 | 553 | 0.76 | 0.20 |
| Ta | 1 | 1.880 | 17.403 | 42.410 | 79.469 | 560 | 0.77 | 0.20 |
| Ta | 1 | 1.866 | 17.672 | 42.549 | 79.551 | 586 | 0.80 | 0.21 |
| Ta | 1 | 1.865 | 17.029 | 42.402 | 79.476 | 564 | 0.77 | 0.20 |
| Ta | 1 | 1.797 | 17.008 | 42.581 | 79.596 | 603 | 0.81 | 0.22 |
| Au | 1 | 2.029 | 9.400 | 39.915 | 78.144 | 186 | 0.22 | 0.06 |
| Au | 1 | 2.002 | 9.711 | 40.061 | 78.225 | 212 | 0.25 | 0.07 |
| Au | 1 | 2.011 | 9.598 | 40.008 | 78.196 | 203 | 0.24 | 0.06 |
| Au | 1 | 2.035 | 9.347 | 39.888 | 78.130 | 181 | 0.22 | 0.06 |

### Limits

The motion is harmonic, so the peaks are symmetric. These values have no error bar of their own. No separate long-range electric term is added to the phonons, so the splitting of longitudinal from transverse optical modes is missing at Γ and rough near it. The list of Ta–O contacts stops at a gap after 2.313 Å. The next, at 2.408 Å, is still a close one, so the count doesn't give the coordination number.

## Optical properties of KRbTa3AuO9 in polymorph S91

It is one ordered structure, in space group P1.

#### Set-up

The cell has 60 atoms, and these vectors in Å, which fix the axes x, y and z and all fractional coordinates: a₁ = (9.6564, 0.0191, -0.0096); a₂ = (-4.5498, 8.6905, 0.0041); a₃ = (-0.2714, -2.3631, 11.1663). The ground state is that of r²SCAN+rVV10 in VASP, at 600 eV on a 2×2×2 mesh, with 520 valence electrons.

```
       N       E                     dE             d eps       ncg     rms          rms(c)
DAV:   1    -0.126996635681E+04   -0.12700E+04   -0.24898E+01  7936   0.183E+01    0.170E+02
DAV:   2    -0.126897863680E+04    0.98772E+00   -0.44264E+00  9144   0.114E+01    0.989E+01
DAV:   3    -0.126896951721E+04    0.91196E-02   -0.11859E+00  9600   0.542E+00    0.968E+00
DAV:   4    -0.126894872136E+04    0.20796E-01   -0.28243E-01  9512   0.224E+00    0.852E+00
DAV:   5    -0.126894289520E+04    0.58262E-02   -0.87252E-02 10024   0.132E+00    0.592E+00
DAV:   6    -0.126893989052E+04    0.30047E-02   -0.35957E-02  9624   0.941E-01    0.194E+00
DAV:   7    -0.126893987641E+04    0.14111E-04   -0.90282E-03  9968   0.475E-01    0.155E+00
DAV:   8    -0.126894031782E+04   -0.44141E-03   -0.36714E-03 10048   0.219E-01    0.109E+00
DAV:   9    -0.126894021584E+04    0.10198E-03   -0.90314E-04 10048   0.113E-01    0.876E-01
DAV:  10    -0.126894013811E+04    0.77724E-04   -0.16127E-03  9456   0.213E-01    0.519E-01
DAV:  11    -0.126894013343E+04    0.46825E-05   -0.38389E-04  7960   0.821E-02    0.290E-01
DAV:  12    -0.126894010645E+04    0.26985E-04   -0.92994E-05  5528   0.597E-02    0.670E-02
DAV:  13    -0.126894010460E+04    0.18411E-05   -0.39657E-05  4280   0.319E-02
   1 F= -.12689401E+04 E0= -.12689401E+04  d E =-.816212E-48
```

Its density was then held while many empty bands were found on other meshes. ε₂ is the sum of the squared dipoles of all the vertical transitions at each energy, broadened by Gaussians of 0.1 eV, since tetrahedra need too much memory in so large a cell. This treats electrons and holes as independent, so it has no excitons, no local fields and no transitions that need a phonon. These are the optical run's main settings.

```
ENCUT = 600
NBANDS = 524
ISMEAR = 0
SIGMA = 0.1
METAGGA = R2SCAN
LUSE_VDW = True
BPARAM = 11.95
CPARAM = 0.0093
ICHARG = 11
LOPTICS = True
OMEGAMAX = 120
NEDOS = 12001
CSHIFT = 1e-06
```

#### Convergence

On the 2×2×1 mesh VASP's real part begins with the static tensor:

```
  frequency dependent      REAL DIELECTRIC FUNCTION (independent particle, no local field effects) density-density
     E(ev)        X           Y           Z
    0.000000    4.023683    4.199934    4.044981
```

On the 3×3×2 mesh VASP's real part begins with the static tensor:

```
  frequency dependent      REAL DIELECTRIC FUNCTION (independent particle, no local field effects) density-density
     E(ev)        X           Y           Z
    0.000000    4.024067    4.200645    4.031353
```

| Mesh | Distinct points | Bands | Complete to (eV) | Least direct gap (eV) | ε₁(0) along x | Along y | Along z | Mean |
| --- | --- | --- | --- | --- | --- | --- | --- | --- |
| 2×2×1 | 4 | 528 | 23.16 | 3.714 | 4.023 | 4.200 | 4.045 | 4.089 |
| 3×3×2 | 10 | 528 | 23.14 | 3.678 | 4.024 | 4.200 | 4.031 | 4.085 |

A run is complete up to its top band's lowest level, measured from the valence top. VASP rounds the number of bands up to suit its processors, so two meshes can have unlike numbers. The finer mesh is the one used from here on. As a check, the static limit was also summed directly from the dipoles at the mesh's points, as ε = 1 + (8π e²/V) Σ w r²/ΔE, where r² is the squared dipole as a mean over x, y and z, with e² = 14.400 eV Å, V = 938.00 Å³ and w each point's weight with its spins. That gives 4.085, against 4.085 from VASP. Up to 21 eV, where both runs are complete, this sum is 3.872 on the coarser mesh and 3.868 on the finer. The table shows how this sum and the oscillator strengths build up with the transitions' energy.

| Up to (eV) | ε₁(0) so far | Electrons' worth of strength |
| --- | --- | --- |
| 4 | 1.015 | 0.15 |
| 5 | 1.264 | 3.78 |
| 6 | 1.776 | 14.60 |
| 7 | 2.291 | 29.26 |
| 8 | 2.640 | 42.39 |
| 9 | 2.836 | 51.99 |
| 10 | 3.024 | 63.55 |
| 11 | 3.202 | 76.84 |
| 12 | 3.342 | 89.44 |
| 14 | 3.525 | 110.13 |
| 16 | 3.636 | 127.01 |
| 18 | 3.730 | 145.54 |
| 20 | 3.820 | 167.74 |
| 22 | 3.911 | 194.91 |
| 24 | 3.985 | 221.51 |
| 26 | 4.013 | 233.21 |
| 28 | 4.025 | 239.04 |
| 30 | 4.030 | 241.73 |
| all | 4.085 | 309.80 |

A complete set of bands would give about the cell's 520 electrons, so 210 are missing, all in transitions above 23.14 eV. One electron's strength at the energy ΔE adds (4π e² ħ²/mV)/ΔE² = 1.47 eV²/ΔE² to the static permittivity. So the permittivity here is too low, by at most 210 × 1.47/23.14² = 0.58, and by less as far as those transitions lie higher.

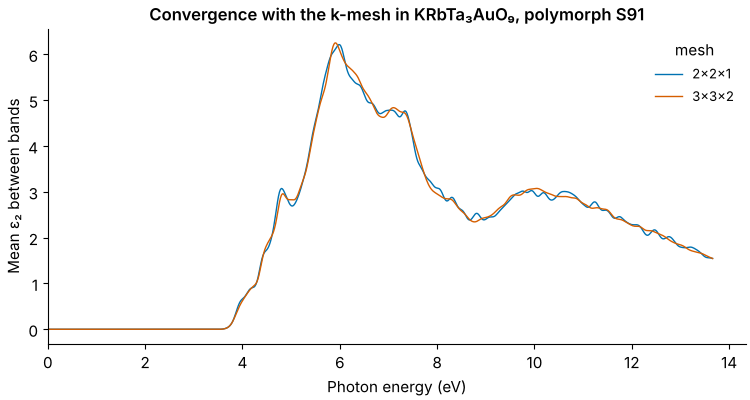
The mean ε₂ of transitions between bands on each k-mesh, as calculated, with no shift and no further smoothing.

#### The gap

The band edges were sought on the finer mesh and in a further run at the held density, at Γ and at the band edges' own points. These are VASP's levels in eV round the gap, where the edges and the least direct gap lie.

```
 k-point     2 :       0.3333    0.0000    0.5000
  band No.  band energies     occupation
    259       2.7378      2.00000
    260       2.7948      2.00000
    261       6.5437      0.00000
    262       6.6328      0.00000
 k-point     1 :       0.0000    0.0000    0.5000
  band No.  band energies     occupation
    259       2.7101      2.00000
    260       2.7842      2.00000
    261       6.4623      0.00000
    262       6.6078      0.00000
```

So r²SCAN+rVV10 has the valence top at (0.333, 0, 0.5) and the conduction bottom at (0, 0, 0.5), and its gap is 6.4623 − 2.7948 = 3.667 eV. The least direct gap is 3.678 eV, at (0, 0, 0.5).

A semilocal functional tends to make gaps too narrow, so the levels were calculated again in the hybrid HSE06. A gap needs fewer k-points than a spectrum does. It was run at 500 eV on a 2×2×1 mesh, with the band edges' own points added at no weight where the mesh lacks them. r²SCAN was run first with the same settings and no rVV10, to give the starting orbitals and a gap to compare with.

```
 k-point     5 :       0.3333    0.0000    0.5000
  band No.  band energies     occupation
    259       2.7601      2.00000
    260       2.8184      2.00000
    261       6.5699      0.00000
    262       6.6573      0.00000
 k-point     6 :       0.0000    0.0000    0.5000
  band No.  band energies     occupation
    259       2.7324      2.00000
    260       2.8078      2.00000
    261       6.4890      0.00000
    262       6.6318      0.00000
```

Its gap is 6.4890 − 2.8184 = 3.671 eV, and its least direct gap among these few points 3.681 eV. The hybrid then took these settings and cycles.

```
ENCUT = 500
NBANDS = 304
GGA = PE
LHFCALC = True
HFSCREEN = 0.20787
PRECFOCK = Fast
```

```
       N       E                     dE             d eps       ncg     rms          rms(c)
DAV:   1    -0.624197446879E+03   -0.62420E+03   -0.14767E+01  5304   0.148E+01    0.281E+02
DAV:   2    -0.624397583999E+03   -0.20014E+00   -0.19376E+00  7000   0.517E+00    0.335E+02
DAV:   3    -0.624369658412E+03    0.27926E-01   -0.28923E-01  6688   0.203E+00    0.320E+02
DAV:   4    -0.624364392687E+03    0.52657E-02   -0.68746E-02  6328   0.895E-01    0.267E+02
DAV:   5    -0.624368487657E+03   -0.40950E-02   -0.25995E-02  5464   0.529E-01    0.221E+02
DAV:   6    -0.624373310528E+03   -0.48229E-02   -0.97914E-03  3984   0.373E-01    0.174E+02
DAV:   7    -0.624377110480E+03   -0.38000E-02   -0.52356E-03  3176   0.359E-01    0.138E+02
DAV:   8    -0.624379862349E+03   -0.27519E-02   -0.38332E-03  2928   0.345E-01    0.108E+02
DAV:   9    -0.624382018497E+03   -0.21561E-02   -0.57576E-03  2984   0.361E-01    0.900E+01
DAV:  10    -0.624383557308E+03   -0.15388E-02   -0.28922E-03  2616   0.301E-01    0.708E+01
DAV:  11    -0.624384513131E+03   -0.95582E-03   -0.15090E-03  2336   0.298E-01    0.546E+01
DAV:  12    -0.624385142173E+03   -0.62904E-03   -0.13850E-03  2296   0.283E-01    0.423E+01
DAV:  13    -0.624385583883E+03   -0.44171E-03   -0.13285E-03  2216   0.283E-01
   1 F= -.62438558E+03 E0= -.62438558E+03  d E =-.467683E-74
```

These are its levels at every point that was run.

```
 k-point     1 :       0.0000    0.0000    0.0000
  band No.  band energies     occupation
    259       2.1254      2.00000
    260       2.1705      2.00000
    261       6.8503      0.00000
    262       6.9147      0.00000
 k-point     2 :       0.5000    0.0000    0.0000
  band No.  band energies     occupation
    259       2.0872      2.00000
    260       2.1314      2.00000
    261       6.9080      0.00000
    262       6.9928      0.00000
 k-point     3 :       0.0000    0.5000    0.0000
  band No.  band energies     occupation
    259       2.0732      2.00000
    260       2.1171      2.00000
    261       6.8310      0.00000
    262       6.9649      0.00000
 k-point     4 :       0.5000    0.5000    0.0000
  band No.  band energies     occupation
    259       2.1190      2.00000
    260       2.1338      2.00000
    261       6.9364      0.00000
    262       6.9901      0.00000
 k-point     5 :       0.3333    0.0000    0.5000
  band No.  band energies     occupation
    259       2.1195      2.00000
    260       2.1885      2.00000
    261       6.8989      0.00000
    262       6.9893      0.00000
 k-point     6 :       0.0000    0.0000    0.5000
  band No.  band energies     occupation
    259       2.0964      2.00000
    260       2.1746      2.00000
    261       6.8151      0.00000
    262       6.9614      0.00000
```

The valence top lies at (0.333, 0, 0.5) and the conduction bottom at (0, 0, 0.5), so the gap is 6.8151 − 2.1885 = 4.627 eV. Among these points the least direct gap is 4.641 eV, at (0, 0, 0.5). At the same settings the hybrid thus changes the gap by +0.956 eV. Those settings, with no rVV10, a lower cutoff and fewer points, take the gap from r²SCAN+rVV10's 3.667 to 3.671 eV, which no error bar here covers. Against the gap of the spectrum's own bands, HSE06's lies 4.6266 − 3.6675 = 0.9591 eV higher. Moving all their empty levels up by that puts their least direct gap at 3.678 + 0.959 = 4.64 eV.

For an error bar both were run again on a 1×1×1 mesh. First r²SCAN, then HSE06:

```
 k-point     2 :       0.3333    0.0000    0.5000
  band No.  band energies     occupation
    259       2.7564      2.00000
    260       2.8178      2.00000
    261       6.5715      0.00000
    262       6.6591      0.00000
 k-point     3 :       0.0000    0.0000    0.5000
  band No.  band energies     occupation
    259       2.7295      2.00000
    260       2.8065      2.00000
    261       6.4902      0.00000
    262       6.6335      0.00000
```

```
 k-point     2 :       0.3333    0.0000    0.5000
  band No.  band energies     occupation
    259       2.1132      2.00000
    260       2.1823      2.00000
    261       6.8993      0.00000
    262       6.9899      0.00000
 k-point     3 :       0.0000    0.0000    0.5000
  band No.  band energies     occupation
    259       2.0783      2.00000
    260       2.1556      2.00000
    261       6.8255      0.00000
    262       6.9706      0.00000
```

Here the gaps are 6.4902 − 2.8178 = 3.672 eV and 6.8255 − 2.1823 = 4.643 eV, so the hybrid's change is +0.971 eV. HSE06's gaps on the two meshes differ by |4.6266 − 4.6432| = 0.0166 eV.

Heavy atoms' orbitals make up part of the band edges, so r²SCAN was also run with spinors and spin–orbit coupling, self-consistently on a 2×2×1 mesh with the band edges' own points added. These are the edges without the coupling, and then with it, where each level holds one electron.

```
 k-point     5 :       0.3333    0.0000    0.5000
  band No.  band energies     occupation
    259       2.5471      2.00000
    260       2.6052      2.00000
    261       6.3568      0.00000
    262       6.4441      0.00000
 k-point     6 :       0.0000    0.0000    0.5000
  band No.  band energies     occupation
    259       2.5193      2.00000
    260       2.5945      2.00000
    261       6.2759      0.00000
    262       6.4187      0.00000
```

```
 k-point     5 :       0.3333    0.0000    0.5000
  band No.  band energies     occupation
    517       2.7367      1.00000
    518       2.7457      1.00000
    519       2.8009      1.00000
    520       2.8113      1.00000
    521       6.2982      0.00000
    522       6.3033      0.00000
    523       6.3632      0.00000
    524       6.3816      0.00000
 k-point     6 :       0.0000    0.0000    0.5000
  band No.  band energies     occupation
    517       2.7299      1.00000
    518       2.7299      1.00000
    519       2.7991      1.00000
    520       2.7991      1.00000
    521       6.2208      0.00000
    522       6.2208      0.00000
    523       6.3609      0.00000
    524       6.3609      0.00000
```

The gap goes from 6.2759 − 2.6052 = 3.671 eV to 6.2208 − 2.8113 = 3.409 eV, a change of -0.261 eV. Added to HSE06's gap, that gives 4.37 eV. The spectrum below leaves the coupling out.

#### Which transitions are allowed

A transition's oscillator strength along an axis is f = ΔE |r|² / (ħ²/2m), with r the dipole between its two states, read from VASP's file WAVEDER. It is added up over degenerate levels, for one spin. ħ²/2m is 3.810 eV Å². Here and below, physical constants are CODATA's. V1 is the highest filled band and C1 the lowest empty one. Here a transition counts as allowed if f reaches 0.05 along some axis, as forbidden if it stays under 0.001, and as weak in between. These are the lowest at the points of the further run, among those from at most the 11 highest filled bands to at most the 7 lowest empty ones, with r²SCAN+rVV10's own energies.

At (0, 0, 0.5):

| ΔE (eV) | From | To | r² along x, y, z (Å²) | f along x | f along y | f along z | Kind |
| --- | --- | --- | --- | --- | --- | --- | --- |
| 3.678 | V1 (Au d 47% and O p 45%) | C1 (Ta d 83%) | 0.0020, 0.0078, 0.0007 | 0.0019 | 0.0076 | 0.0007 | weak |
| 3.752 | V2 (Au d 50% and O p 45%) | C1 (Ta d 83%) | 0.0026, 0.0018, 0.0020 | 0.0026 | 0.0017 | 0.0020 | weak |
| 3.771 | V3 (Au d 51% and O p 40%) | C1 (Ta d 83%) | 0.0012, 0.0002, 0.0001 | 0.0012 | 0.0002 | 0.0001 | weak |
| 3.795 | V4 (Au d 50% and O p 44%) | C1 (Ta d 83%) | 0.0022, 0.0002, 0.0056 | 0.0022 | 0.0002 | 0.0056 | weak |
| 3.824 | V1 (Au d 47% and O p 45%) | C2 (Ta d 88%) | 0.0031, 0.0057, 0.0075 | 0.0031 | 0.0057 | 0.0075 | weak |
| 3.842 | V5 (Au d 53% and O p 42%) | C1 (Ta d 83%) | 0.0000, 0.0017, 0.0010 | 0.0000 | 0.0018 | 0.0010 | weak |
| 3.859 | V1 (Au d 47% and O p 45%) | C3 (Ta d 87%) | 0.0023, 0.0011, 0.0001 | 0.0023 | 0.0011 | 0.0001 | weak |
| 3.898 | V2 (Au d 50% and O p 45%) | C2 (Ta d 88%) | 0.0002, 0.0001, 0.0000 | 0.0002 | 0.0001 | 0.0000 | forbidden |
| 3.898 | V6 (Au d 48% and O p 42%) | C1 (Ta d 83%) | 0.0031, 0.0000, 0.0000 | 0.0032 | 0.0000 | 0.0000 | weak |
| 3.914 | V7 (Au d 49% and O p 38%) | C1 (Ta d 83%) | 0.0003, 0.0002, 0.0009 | 0.0004 | 0.0002 | 0.0010 | forbidden |
| 3.917 | V3 (Au d 51% and O p 40%) | C2 (Ta d 88%) | 0.0008, 0.0000, 0.0003 | 0.0008 | 0.0000 | 0.0003 | forbidden |
| 3.933 | V2 (Au d 50% and O p 45%) | C3 (Ta d 87%) | 0.0087, 0.0000, 0.0087 | 0.0089 | 0.0000 | 0.0090 | weak |

At (0.333, 0, 0.5):

| ΔE (eV) | From | To | r² along x, y, z (Å²) | f along x | f along y | f along z | Kind |
| --- | --- | --- | --- | --- | --- | --- | --- |
| 3.749 | V1 (O p 48% and Au d 46%) | C1 (Ta d 83%) | 0.0099, 0.0014, 0.0010 | 0.0097 | 0.0014 | 0.0009 | weak |
| 3.806 | V2 (O p 48% and Au d 45%) | C1 (Ta d 83%) | 0.0000, 0.0004, 0.0046 | 0.0001 | 0.0004 | 0.0046 | weak |
| 3.838 | V1 (O p 48% and Au d 46%) | C2 (Ta d 87%) | 0.0021, 0.0023, 0.0013 | 0.0021 | 0.0023 | 0.0013 | weak |
| 3.846 | V3 (Au d 49% and O p 43%) | C1 (Ta d 83%) | 0.0020, 0.0025, 0.0007 | 0.0020 | 0.0025 | 0.0007 | weak |
| 3.848 | V1 (O p 48% and Au d 46%) | C3 (Ta d 86%) | 0.0251, 0.0037, 0.0029 | 0.0253 | 0.0037 | 0.0029 | weak |
| 3.858 | V4 (Au d 49% and O p 44%) | C1 (Ta d 83%) | 0.0047, 0.0024, 0.0006 | 0.0048 | 0.0024 | 0.0006 | weak |
| 3.895 | V2 (O p 48% and Au d 45%) | C2 (Ta d 87%) | 0.0062, 0.0045, 0.0077 | 0.0063 | 0.0046 | 0.0079 | weak |
| 3.902 | V5 (Au d 51% and O p 42%) | C1 (Ta d 83%) | 0.0002, 0.0025, 0.0011 | 0.0002 | 0.0025 | 0.0011 | weak |
| 3.905 | V2 (O p 48% and Au d 45%) | C3 (Ta d 86%) | 0.0007, 0.0001, 0.0000 | 0.0007 | 0.0001 | 0.0001 | forbidden |
| 3.926 | V6 (Au d 49% and O p 44%) | C1 (Ta d 83%) | 0.0059, 0.0009, 0.0004 | 0.0061 | 0.0009 | 0.0004 | weak |
| 3.935 | V3 (Au d 49% and O p 43%) | C2 (Ta d 87%) | 0.0003, 0.0002, 0.0003 | 0.0003 | 0.0002 | 0.0003 | forbidden |
| 3.945 | V3 (Au d 49% and O p 43%) | C3 (Ta d 86%) | 0.0080, 0.0022, 0.0046 | 0.0083 | 0.0023 | 0.0047 | weak |

At Γ:

| ΔE (eV) | From | To | r² along x, y, z (Å²) | f along x | f along y | f along z | Kind |
| --- | --- | --- | --- | --- | --- | --- | --- |
| 3.722 | V1 (Au d 48% and O p 47%) | C1 (Ta d 76%) | 0.0009, 0.0056, 0.0058 | 0.0009 | 0.0055 | 0.0056 | weak |
| 3.776 | V1 (Au d 48% and O p 47%) | C2 (Ta d 77%) | 0.0014, 0.0027, 0.0031 | 0.0014 | 0.0027 | 0.0031 | weak |
| 3.777 | V2 (Au d 49% and O p 46%) | C1 (Ta d 76%) | 0.0001, 0.0088, 0.0001 | 0.0001 | 0.0087 | 0.0001 | weak |
| 3.790 | V3 (Au d 48% and O p 42%) | C1 (Ta d 76%) | 0.0005, 0.0117, 0.0023 | 0.0005 | 0.0116 | 0.0023 | weak |
| 3.814 | V4 (Au d 51% and O p 43%) | C1 (Ta d 76%) | 0.0043, 0.0000, 0.0046 | 0.0043 | 0.0000 | 0.0046 | weak |
| 3.815 | V1 (Au d 48% and O p 47%) | C3 (Ta d 80%) | 0.0069, 0.0069, 0.0046 | 0.0069 | 0.0069 | 0.0046 | weak |
| 3.830 | V2 (Au d 49% and O p 46%) | C2 (Ta d 77%) | 0.0023, 0.0005, 0.0000 | 0.0023 | 0.0005 | 0.0000 | weak |
| 3.844 | V3 (Au d 48% and O p 42%) | C2 (Ta d 77%) | 0.0027, 0.0023, 0.0062 | 0.0027 | 0.0023 | 0.0063 | weak |
| 3.853 | V5 (Au d 50% and O p 41%) | C1 (Ta d 76%) | 0.0005, 0.0004, 0.0080 | 0.0005 | 0.0004 | 0.0081 | weak |
| 3.868 | V4 (Au d 51% and O p 43%) | C2 (Ta d 77%) | 0.0015, 0.0001, 0.0039 | 0.0016 | 0.0001 | 0.0040 | weak |
| 3.869 | V2 (Au d 49% and O p 46%) | C3 (Ta d 80%) | 0.0002, 0.0003, 0.0013 | 0.0002 | 0.0003 | 0.0013 | weak |
| 3.869 | V6 (Au d 49% and O p 39%) | C1 (Ta d 76%) | 0.0044, 0.0149, 0.0077 | 0.0045 | 0.0151 | 0.0078 | weak |

The lowest transition, at (0, 0, 0.5), goes from Au d 47% and O p 45% to Ta d 83%. It is weak, with f = 0.008 along y. The lowest allowed one at the points listed lies 0.255 eV higher, at (0, 0, 0.5).

#### The spectrum

These are rows of VASP's imaginary part, every 0.1 eV and then every 0.5, on the 3×3×2 mesh, from just under the gap, before any shift.

```
  frequency dependent IMAGINARY DIELECTRIC FUNCTION (independent particle, no local field effects) density-density
     E(ev)      X         Y         Z
    3.400000    0.000001    0.000002    0.000001
    3.500000    0.000158    0.000303    0.000116
    3.600000    0.005361    0.007256    0.003575
    3.700000    0.050938    0.045199    0.028379
    3.800000    0.227143    0.163254    0.121417
    3.900000    0.494483    0.398259    0.344987
    4.000000    0.581691    0.674612    0.615464
    4.100000    0.565298    0.904969    0.890119
    4.200000    0.557965    1.102127    1.094887
    4.300000    0.666351    1.449372    1.026537
    4.400000    1.063154    2.176125    1.216152
    4.500000    1.085055    2.872656    1.576291
    4.600000    1.067988    3.173034    1.884868
    4.700000    1.800400    3.190165    2.222802
    4.800000    3.068591    3.133533    2.562713
    4.900000    3.111814    2.860270    2.667742
    5.000000    2.800216    2.821670    2.831480
    5.100000    2.774081    2.831904    2.985063
    5.200000    3.176482    2.953266    3.231122
    5.300000    3.551399    3.418284    3.325800
    5.400000    3.879527    4.284176    3.729007
    5.500000    4.337359    4.893641    4.236167
    5.600000    4.727730    5.319097    4.736499
    5.700000    4.879737    5.744457    5.277495
    5.800000    5.479761    6.388175    5.814719
    5.900000    6.186972    6.652224    5.912385
    6.000000    6.088374    6.354970    5.761693
    6.100000    6.166990    6.010201    5.277853
    6.200000    6.256272    5.754569    5.144583
    6.300000    6.188244    5.537439    5.093972
    6.400000    6.050570    5.324525    4.929605
    6.500000    5.797369    5.126965    4.737602
    6.600000    5.426255    5.045191    4.734217
    6.700000    4.971827    4.986603    4.571609
    6.800000    4.784743    4.922120    4.321090
    6.900000    4.679567    4.805524    4.425022
    7.000000    4.481476    4.886457    4.841311
    7.100000    4.446380    4.937834    5.098255
    7.200000    4.479126    4.833093    5.057965
    7.300000    4.497379    4.714584    5.032001
    7.400000    4.301755    4.596573    4.880069
    7.500000    3.787230    4.283271    4.576188
    7.600000    3.409904    3.932800    4.277391
    7.700000    3.083463    3.632967    3.828302
    7.800000    2.874285    3.374541    3.385734
    7.900000    2.794122    3.201146    3.119186
    8.000000    2.727877    3.094916    3.041945
    8.100000    2.710120    2.975850    2.958736
    8.200000    2.757670    2.847410    2.920647
    8.300000    2.785091    2.798981    2.905959
    8.400000    2.604185    2.743204    2.782414
    8.500000    2.434081    2.704604    2.602416
    8.600000    2.224397    2.690152    2.526771
    8.700000    2.080328    2.614132    2.409007
    8.800000    2.127853    2.562217    2.350272
    8.900000    2.269641    2.544842    2.423012
    9.000000    2.392870    2.481594    2.432989
    9.100000    2.554949    2.482129    2.393112
    9.200000    2.749401    2.565087    2.388137
    9.300000    2.871048    2.614902    2.500562
    9.400000    3.073947    2.607593    2.566435
    9.500000    3.346436    2.717700    2.624632
    9.600000    3.327502    2.801398    2.677143
    9.700000    3.156686    2.843191    2.778555
    9.800000    3.246700    2.911088    2.862306
    9.900000    3.290319    2.996348    2.885602
   10.000000    3.206247    3.013548    3.004613
   10.100000    3.188806    2.963972    3.041237
   10.200000    3.100626    2.948516    2.947282
   10.300000    3.002067    2.991354    2.886105
   10.400000    2.914481    3.010736    2.853668
   10.500000    2.878090    2.933319    2.876410
   10.600000    2.818749    2.922837    2.923935
   10.700000    2.826477    2.936780    2.903790
   10.800000    2.820205    2.991411    2.798348
   10.900000    2.781161    2.998304    2.709129
   11.000000    2.753040    2.864601    2.631281
   11.100000    2.642412    2.765547    2.655585
   11.200000    2.596680    2.682037    2.648455
   11.300000    2.637236    2.691398    2.631592
   11.400000    2.571959    2.696482    2.603916
   11.500000    2.458801    2.733257    2.611125
   11.600000    2.293654    2.648735    2.511920
   11.700000    2.208458    2.581018    2.436027
   11.800000    2.115583    2.600131    2.447119
   11.900000    1.994641    2.565895    2.412879
   12.000000    1.966657    2.506307    2.328822
   12.100000    1.976892    2.479085    2.283546
   12.200000    1.961420    2.470274    2.230273
   12.300000    1.946382    2.394844    2.128047
   12.400000    2.006124    2.376344    2.071944
   12.500000    1.978777    2.321962    2.023638
   12.600000    1.986538    2.257083    1.956409
   12.700000    1.960685    2.198951    1.856923
   12.800000    1.876671    2.086149    1.818148
   12.900000    1.814527    2.002355    1.810215
   13.000000    1.757429    1.986122    1.792749
   13.100000    1.711854    1.929547    1.727226
   13.200000    1.621277    1.850836    1.697214
   13.300000    1.608545    1.811801    1.669672
   13.400000    1.609175    1.762928    1.630734
   13.500000    1.542454    1.703699    1.618359
   13.600000    1.470072    1.636764    1.598173
   14.000000    1.405859    1.469374    1.409424
   14.500000    1.403130    1.338002    1.351433
   15.000000    1.291758    1.296797    1.401986
   15.500000    1.188135    1.114331    1.212000
   16.000000    1.327271    1.191674    1.279376
   16.500000    1.183554    1.077050    1.197596
   17.000000    1.400063    1.213747    1.373290
   17.500000    1.249094    1.195502    1.365243
   18.000000    1.349407    1.253148    1.313502
   18.500000    1.296987    1.200056    1.313793
   19.000000    1.334416    1.232921    1.317814
   19.500000    1.390317    1.322303    1.364370
   20.000000    1.793900    1.472925    1.522466
   20.500000    1.582038    1.414215    1.521943
   21.000000    1.583741    1.590212    1.589346
   21.500000    1.417176    1.322356    1.435271
   22.000000    1.390933    1.391048    1.450318
   22.500000    1.430752    1.378906    1.504716
   23.000000    1.461592    1.381505    1.411672
```

Every transition under 30 eV was moved up by the 0.959 eV that brings the gap to HSE06's, with its dipole kept, and ε₁ was found again. That takes the mean static permittivity from 4.09 to 3.76, with principal values from 3.64 to 3.95.

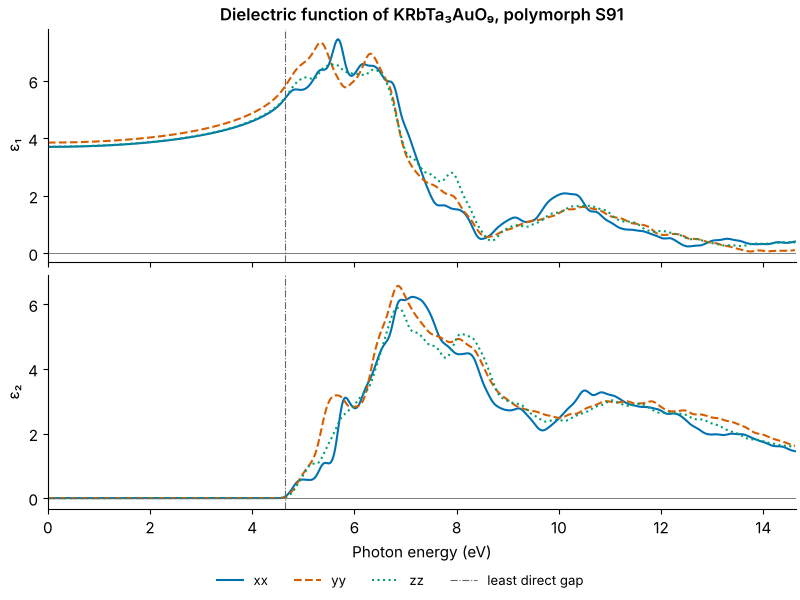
The real (top) and imaginary (bottom) diagonal parts of the dielectric tensor from independent transitions in r²SCAN+rVV10, moved up by 0.96 eV to HSE06's gap, smoothed by 0.05 eV.

The table gives the tensor that results, in the axes above, each value as a mean over 0.02 eV. The complex index is n + ik = √ε, the absorption coefficient is α = 4πk/λ, and the reflectance face on is |(√ε − 1)/(√ε + 1)|². In the table n, k and α are those of the mean of the tensor's diagonal, and R is the mean over its three principal polarisations.

| Energy (eV) | ε₁ xx | ε₁ yy | ε₁ zz | ε₁ xy | ε₁ xz | ε₁ yz | ε₂ xx | ε₂ yy | ε₂ zz | ε₂ xy | ε₂ xz | ε₂ yz | n | k | α (1/µm) | R (%) |
| --- | --- | --- | --- | --- | --- | --- | --- | --- | --- | --- | --- | --- | --- | --- | --- | --- |
| 0.0 | 3.71 | 3.85 | 3.71 | 0.06 | -0.04 | -0.12 | 0.00 | 0.00 | 0.00 | 0.00 | 0.00 | 0.00 | 1.938 | 0.000 | 0.00 | 10.2 |
| 0.5 | 3.71 | 3.86 | 3.72 | 0.07 | -0.04 | -0.12 | 0.00 | 0.00 | 0.00 | 0.00 | 0.00 | 0.00 | 1.941 | 0.000 | 0.00 | 10.2 |
| 1.0 | 3.74 | 3.90 | 3.75 | 0.07 | -0.04 | -0.12 | 0.00 | 0.00 | 0.00 | 0.00 | 0.00 | 0.00 | 1.948 | 0.000 | 0.00 | 10.3 |
| 1.5 | 3.79 | 3.95 | 3.80 | 0.07 | -0.04 | -0.13 | 0.00 | 0.00 | 0.00 | 0.00 | 0.00 | 0.00 | 1.961 | 0.000 | 0.00 | 10.5 |
| 2.0 | 3.86 | 4.03 | 3.87 | 0.08 | -0.05 | -0.14 | 0.00 | 0.00 | 0.00 | 0.00 | 0.00 | 0.00 | 1.980 | 0.000 | 0.00 | 10.8 |
| 2.5 | 3.97 | 4.15 | 3.97 | 0.09 | -0.05 | -0.15 | 0.00 | 0.00 | 0.00 | 0.00 | 0.00 | 0.00 | 2.007 | 0.000 | 0.00 | 11.2 |
| 3.0 | 4.11 | 4.31 | 4.12 | 0.10 | -0.06 | -0.16 | 0.00 | 0.00 | 0.00 | 0.00 | 0.00 | 0.00 | 2.044 | 0.000 | 0.00 | 11.8 |
| 3.5 | 4.30 | 4.53 | 4.32 | 0.12 | -0.07 | -0.18 | 0.00 | 0.00 | 0.00 | 0.00 | 0.00 | 0.00 | 2.094 | 0.000 | 0.00 | 12.5 |
| 3.7 | 4.41 | 4.65 | 4.42 | 0.13 | -0.08 | -0.20 | 0.00 | 0.00 | 0.00 | 0.00 | 0.00 | 0.00 | 2.120 | 0.000 | 0.00 | 12.9 |
| 3.8 | 4.46 | 4.72 | 4.48 | 0.14 | -0.08 | -0.20 | 0.00 | 0.00 | 0.00 | 0.00 | 0.00 | 0.00 | 2.135 | 0.000 | 0.00 | 13.1 |
| 3.9 | 4.53 | 4.79 | 4.55 | 0.15 | -0.09 | -0.21 | 0.00 | 0.00 | 0.00 | 0.00 | 0.00 | 0.00 | 2.150 | 0.000 | 0.00 | 13.3 |
| 4.0 | 4.60 | 4.88 | 4.62 | 0.15 | -0.09 | -0.22 | 0.00 | 0.00 | 0.00 | 0.00 | 0.00 | 0.00 | 2.167 | 0.000 | 0.00 | 13.6 |
| 4.1 | 4.67 | 4.97 | 4.70 | 0.16 | -0.10 | -0.23 | 0.00 | 0.00 | 0.00 | 0.00 | 0.00 | 0.00 | 2.186 | 0.000 | 0.00 | 13.8 |
| 4.2 | 4.76 | 5.07 | 4.79 | 0.18 | -0.11 | -0.25 | 0.00 | 0.00 | 0.00 | 0.00 | 0.00 | 0.00 | 2.207 | 0.000 | 0.00 | 14.1 |
| 4.3 | 4.85 | 5.19 | 4.89 | 0.19 | -0.12 | -0.26 | 0.00 | 0.00 | 0.00 | 0.00 | 0.00 | 0.00 | 2.231 | 0.000 | 0.00 | 14.5 |
| 4.4 | 4.97 | 5.32 | 5.00 | 0.21 | -0.13 | -0.28 | 0.00 | 0.00 | 0.00 | 0.00 | 0.00 | 0.00 | 2.258 | 0.000 | 0.00 | 14.9 |
| 4.5 | 5.10 | 5.49 | 5.14 | 0.23 | -0.14 | -0.30 | 0.00 | 0.00 | 0.00 | 0.00 | 0.00 | 0.00 | 2.290 | 0.000 | 0.00 | 15.3 |
| 4.6 | 5.29 | 5.70 | 5.32 | 0.25 | -0.16 | -0.34 | 0.00 | 0.00 | 0.00 | 0.00 | 0.00 | 0.00 | 2.331 | 0.000 | 0.00 | 15.9 |
| 4.7 | 5.53 | 5.97 | 5.55 | 0.30 | -0.19 | -0.37 | 0.10 | 0.08 | 0.05 | 0.00 | -0.01 | -0.02 | 2.383 | 0.017 | 0.79 | 16.7 |
| 4.8 | 5.71 | 6.26 | 5.82 | 0.38 | -0.24 | -0.40 | 0.34 | 0.25 | 0.20 | 0.03 | -0.04 | -0.03 | 2.436 | 0.054 | 2.64 | 17.4 |
| 4.9 | 5.69 | 6.48 | 6.01 | 0.40 | -0.23 | -0.46 | 0.55 | 0.51 | 0.46 | 0.16 | -0.12 | -0.05 | 2.464 | 0.103 | 5.13 | 17.9 |
| 5.0 | 5.69 | 6.62 | 6.11 | 0.31 | -0.18 | -0.50 | 0.58 | 0.78 | 0.72 | 0.21 | -0.12 | -0.11 | 2.482 | 0.139 | 7.06 | 18.2 |
| 5.1 | 5.80 | 6.76 | 6.13 | 0.27 | -0.20 | -0.55 | 0.56 | 0.98 | 0.99 | 0.15 | -0.12 | -0.10 | 2.501 | 0.169 | 8.73 | 18.5 |
| 5.2 | 6.04 | 7.01 | 6.03 | 0.38 | -0.18 | -0.78 | 0.57 | 1.21 | 1.09 | 0.08 | -0.14 | -0.16 | 2.529 | 0.189 | 9.94 | 18.9 |
| 5.3 | 6.39 | 7.35 | 6.24 | 0.55 | -0.22 | -0.94 | 0.81 | 1.71 | 1.05 | 0.19 | -0.11 | -0.55 | 2.591 | 0.230 | 12.33 | 19.8 |
| 5.4 | 6.36 | 7.29 | 6.49 | 0.54 | -0.28 | -0.73 | 1.14 | 2.51 | 1.38 | 0.43 | -0.20 | -1.02 | 2.611 | 0.321 | 17.57 | 20.5 |
| 5.5 | 6.51 | 6.83 | 6.55 | 0.39 | -0.23 | -0.25 | 1.04 | 3.03 | 1.70 | 0.55 | -0.30 | -1.24 | 2.601 | 0.370 | 20.62 | 20.9 |
| 5.6 | 7.18 | 6.34 | 6.58 | 0.27 | -0.14 | 0.24 | 1.23 | 3.19 | 2.01 | 0.54 | -0.28 | -1.09 | 2.621 | 0.408 | 23.18 | 21.5 |
| 5.7 | 7.61 | 6.02 | 6.54 | 0.22 | -0.19 | 0.48 | 2.39 | 3.19 | 2.40 | 0.55 | -0.27 | -0.79 | 2.641 | 0.503 | 29.08 | 22.0 |
| 5.8 | 6.72 | 5.73 | 6.31 | 0.13 | -0.13 | 0.62 | 3.23 | 3.03 | 2.60 | 0.53 | -0.37 | -0.50 | 2.566 | 0.576 | 33.85 | 21.4 |
| 5.9 | 6.14 | 5.85 | 6.29 | 0.10 | -0.02 | 0.57 | 2.96 | 2.80 | 2.74 | 0.43 | -0.29 | -0.10 | 2.532 | 0.560 | 33.46 | 20.8 |
| 6.0 | 6.21 | 6.00 | 6.23 | 0.21 | -0.11 | 0.29 | 2.74 | 2.84 | 2.89 | 0.37 | -0.21 | 0.07 | 2.540 | 0.556 | 33.79 | 20.9 |
| 6.1 | 6.54 | 6.25 | 6.26 | 0.36 | -0.21 | 0.12 | 2.88 | 2.85 | 3.11 | 0.43 | -0.30 | 0.10 | 2.584 | 0.570 | 35.24 | 21.5 |
| 6.2 | 6.60 | 6.67 | 6.17 | 0.45 | -0.19 | -0.06 | 3.39 | 3.08 | 3.27 | 0.65 | -0.40 | 0.07 | 2.620 | 0.619 | 38.91 | 22.3 |
| 6.3 | 6.52 | 7.02 | 6.34 | 0.37 | -0.17 | -0.15 | 3.64 | 3.78 | 3.44 | 0.91 | -0.47 | -0.01 | 2.662 | 0.680 | 43.45 | 23.2 |
| 6.4 | 6.53 | 6.81 | 6.42 | 0.15 | -0.10 | -0.18 | 4.06 | 4.57 | 3.93 | 1.04 | -0.58 | -0.09 | 2.682 | 0.781 | 50.65 | 24.3 |
| 6.5 | 6.33 | 6.44 | 6.30 | 0.04 | -0.01 | -0.20 | 4.53 | 5.10 | 4.43 | 1.10 | -0.60 | -0.11 | 2.670 | 0.877 | 57.79 | 25.0 |
| 6.6 | 6.00 | 6.09 | 6.06 | -0.15 | 0.03 | -0.29 | 4.80 | 5.46 | 4.98 | 1.20 | -0.66 | -0.12 | 2.641 | 0.962 | 64.32 | 25.6 |
| 6.7 | 6.01 | 5.80 | 5.65 | -0.29 | 0.14 | -0.40 | 5.02 | 5.99 | 5.51 | 1.22 | -0.76 | -0.21 | 2.629 | 1.047 | 71.12 | 26.4 |
| 6.8 | 5.80 | 5.04 | 4.89 | -0.51 | 0.31 | -0.50 | 5.83 | 6.57 | 5.89 | 1.42 | -0.82 | -0.46 | 2.577 | 1.183 | 81.53 | 27.6 |
| 6.9 | 4.86 | 4.05 | 4.16 | -1.03 | 0.56 | -0.33 | 6.20 | 6.57 | 5.91 | 1.39 | -0.82 | -0.76 | 2.445 | 1.273 | 89.04 | 27.8 |
| 7.0 | 4.39 | 3.44 | 3.48 | -1.33 | 0.79 | -0.02 | 6.10 | 6.22 | 5.58 | 1.09 | -0.67 | -0.82 | 2.327 | 1.282 | 90.95 | 27.4 |
| 7.1 | 3.93 | 3.08 | 3.35 | -1.64 | 0.96 | 0.16 | 6.25 | 5.91 | 5.16 | 0.80 | -0.46 | -0.76 | 2.256 | 1.279 | 92.04 | 27.1 |
| 7.2 | 3.38 | 2.84 | 3.24 | -1.76 | 1.02 | 0.35 | 6.21 | 5.65 | 5.15 | 0.28 | -0.15 | -0.65 | 2.196 | 1.291 | 94.24 | 27.1 |
| 7.3 | 2.90 | 2.63 | 2.97 | -1.59 | 0.89 | 0.41 | 6.16 | 5.45 | 5.04 | -0.16 | 0.08 | -0.47 | 2.130 | 1.304 | 96.45 | 26.8 |
| 7.4 | 2.39 | 2.47 | 2.78 | -1.33 | 0.79 | 0.40 | 5.95 | 5.24 | 4.83 | -0.36 | 0.15 | -0.30 | 2.057 | 1.298 | 97.34 | 26.2 |
| 7.5 | 1.96 | 2.41 | 2.77 | -1.20 | 0.72 | 0.26 | 5.68 | 5.08 | 4.72 | -0.47 | 0.28 | -0.21 | 2.008 | 1.285 | 97.65 | 25.6 |
| 7.6 | 1.67 | 2.33 | 2.59 | -1.03 | 0.61 | 0.14 | 5.22 | 5.03 | 4.70 | -0.63 | 0.31 | -0.33 | 1.955 | 1.275 | 98.21 | 25.1 |
| 7.7 | 1.67 | 2.18 | 2.45 | -0.82 | 0.60 | 0.23 | 4.86 | 4.96 | 4.45 | -0.69 | 0.39 | -0.50 | 1.910 | 1.245 | 97.15 | 24.1 |
| 7.8 | 1.67 | 2.05 | 2.67 | -0.65 | 0.45 | 0.46 | 4.75 | 4.87 | 4.30 | -0.67 | 0.53 | -0.53 | 1.902 | 1.220 | 96.43 | 23.6 |
| 7.9 | 1.54 | 2.04 | 2.86 | -0.60 | 0.24 | 0.70 | 4.59 | 4.81 | 4.56 | -0.60 | 0.46 | -0.36 | 1.906 | 1.220 | 97.68 | 23.8 |
| 8.0 | 1.54 | 1.88 | 2.63 | -0.59 | 0.23 | 0.74 | 4.45 | 4.94 | 5.01 | -0.69 | 0.31 | -0.06 | 1.901 | 1.263 | 102.40 | 24.5 |
| 8.1 | 1.48 | 1.56 | 2.13 | -0.49 | 0.34 | 0.61 | 4.46 | 4.91 | 5.11 | -0.71 | 0.35 | 0.16 | 1.851 | 1.304 | 107.05 | 25.0 |
| 8.2 | 1.31 | 1.34 | 1.78 | -0.47 | 0.28 | 0.49 | 4.49 | 4.75 | 5.02 | -0.81 | 0.48 | 0.24 | 1.797 | 1.323 | 109.92 | 25.1 |
| 8.3 | 0.96 | 1.13 | 1.44 | -0.25 | 0.18 | 0.35 | 4.46 | 4.68 | 5.01 | -0.96 | 0.53 | 0.35 | 1.737 | 1.357 | 114.18 | 25.5 |
| 8.4 | 0.56 | 0.81 | 1.00 | 0.06 | 0.00 | 0.19 | 4.12 | 4.49 | 4.77 | -0.88 | 0.57 | 0.32 | 1.631 | 1.367 | 116.37 | 25.5 |
| 8.5 | 0.48 | 0.61 | 0.74 | 0.15 | -0.13 | 0.10 | 3.61 | 4.15 | 4.47 | -0.66 | 0.41 | 0.35 | 1.539 | 1.325 | 114.18 | 24.7 |
| 8.6 | 0.56 | 0.56 | 0.49 | 0.15 | -0.10 | -0.09 | 3.28 | 3.80 | 4.10 | -0.56 | 0.32 | 0.30 | 1.466 | 1.271 | 110.78 | 23.5 |
| 8.7 | 0.70 | 0.59 | 0.42 | 0.15 | -0.10 | -0.20 | 2.97 | 3.53 | 3.64 | -0.51 | 0.29 | 0.14 | 1.413 | 1.195 | 105.41 | 21.8 |
| 8.8 | 0.90 | 0.67 | 0.56 | 0.19 | -0.09 | -0.19 | 2.83 | 3.29 | 3.24 | -0.49 | 0.27 | -0.07 | 1.399 | 1.116 | 99.53 | 20.0 |
| 8.9 | 1.03 | 0.77 | 0.78 | 0.26 | -0.13 | -0.03 | 2.75 | 3.15 | 3.08 | -0.43 | 0.29 | -0.18 | 1.411 | 1.062 | 95.76 | 18.6 |
| 9.0 | 1.15 | 0.83 | 0.88 | 0.30 | -0.21 | 0.12 | 2.72 | 3.05 | 3.01 | -0.35 | 0.23 | -0.13 | 1.419 | 1.031 | 94.05 | 18.0 |
| 9.1 | 1.25 | 0.87 | 0.96 | 0.31 | -0.20 | 0.17 | 2.72 | 2.92 | 2.94 | -0.24 | 0.11 | 0.01 | 1.425 | 1.004 | 92.57 | 17.5 |
| 9.2 | 1.24 | 0.97 | 0.99 | 0.25 | -0.13 | 0.07 | 2.80 | 2.82 | 2.92 | -0.18 | 0.08 | 0.10 | 1.433 | 0.994 | 92.65 | 17.1 |
| 9.3 | 1.09 | 1.04 | 0.93 | 0.25 | -0.13 | -0.02 | 2.72 | 2.77 | 2.87 | -0.15 | 0.09 | 0.07 | 1.413 | 0.987 | 93.04 | 16.9 |
| 9.4 | 1.09 | 1.10 | 0.92 | 0.23 | -0.12 | -0.04 | 2.53 | 2.72 | 2.68 | -0.09 | 0.04 | 0.01 | 1.392 | 0.950 | 90.48 | 16.0 |
| 9.5 | 1.13 | 1.15 | 1.02 | 0.19 | -0.06 | -0.06 | 2.36 | 2.70 | 2.58 | -0.07 | 0.05 | 0.02 | 1.391 | 0.915 | 88.07 | 15.1 |
| 9.6 | 1.29 | 1.15 | 1.07 | 0.17 | -0.08 | -0.11 | 2.13 | 2.66 | 2.48 | -0.02 | 0.10 | -0.08 | 1.390 | 0.872 | 84.87 | 14.1 |
| 9.7 | 1.59 | 1.20 | 1.19 | 0.09 | -0.12 | -0.01 | 2.08 | 2.59 | 2.37 | -0.03 | 0.05 | -0.15 | 1.418 | 0.828 | 81.40 | 13.3 |
| 9.8 | 1.82 | 1.26 | 1.35 | 0.10 | -0.07 | 0.05 | 2.18 | 2.56 | 2.37 | -0.08 | 0.03 | -0.10 | 1.461 | 0.811 | 80.59 | 13.1 |
| 9.9 | 1.95 | 1.30 | 1.40 | 0.14 | -0.10 | 0.06 | 2.32 | 2.52 | 2.43 | -0.05 | 0.05 | -0.07 | 1.488 | 0.815 | 81.81 | 13.4 |
| 10.0 | 2.04 | 1.39 | 1.42 | 0.13 | -0.09 | 0.03 | 2.46 | 2.47 | 2.42 | 0.01 | -0.01 | -0.04 | 1.509 | 0.812 | 82.34 | 13.4 |
| 10.1 | 2.10 | 1.51 | 1.48 | 0.07 | -0.07 | 0.00 | 2.64 | 2.51 | 2.38 | 0.03 | 0.00 | -0.08 | 1.537 | 0.817 | 83.60 | 13.6 |
| 10.2 | 2.07 | 1.54 | 1.62 | 0.04 | -0.04 | 0.04 | 2.81 | 2.60 | 2.43 | 0.01 | -0.02 | -0.09 | 1.562 | 0.837 | 86.48 | 14.0 |
| 10.3 | 2.06 | 1.53 | 1.64 | 0.03 | -0.03 | 0.04 | 2.94 | 2.61 | 2.54 | 0.01 | 0.01 | -0.10 | 1.573 | 0.856 | 89.37 | 14.5 |
| 10.4 | 2.00 | 1.61 | 1.64 | 0.01 | -0.05 | 0.11 | 3.20 | 2.64 | 2.59 | 0.01 | 0.00 | -0.08 | 1.591 | 0.883 | 93.05 | 15.1 |
| 10.5 | 1.70 | 1.62 | 1.64 | -0.01 | -0.04 | 0.10 | 3.37 | 2.76 | 2.64 | 0.02 | -0.04 | -0.01 | 1.583 | 0.924 | 98.28 | 15.8 |
| 10.6 | 1.45 | 1.57 | 1.66 | -0.07 | 0.00 | 0.06 | 3.24 | 2.83 | 2.72 | 0.02 | -0.04 | 0.01 | 1.561 | 0.938 | 100.78 | 16.1 |
| 10.7 | 1.47 | 1.54 | 1.62 | -0.10 | 0.04 | 0.03 | 3.17 | 2.86 | 2.82 | -0.06 | -0.05 | 0.03 | 1.561 | 0.945 | 102.49 | 16.2 |
| 10.8 | 1.38 | 1.51 | 1.54 | -0.07 | 0.08 | -0.02 | 3.29 | 2.95 | 2.87 | -0.10 | 0.02 | 0.02 | 1.557 | 0.975 | 106.69 | 16.8 |
| 10.9 | 1.18 | 1.40 | 1.52 | -0.05 | 0.05 | -0.02 | 3.26 | 3.01 | 2.91 | -0.10 | 0.03 | -0.03 | 1.536 | 0.997 | 110.12 | 17.3 |
| 11.0 | 1.10 | 1.29 | 1.40 | -0.08 | 0.07 | -0.01 | 3.19 | 2.99 | 3.04 | -0.14 | 0.06 | -0.02 | 1.514 | 1.015 | 113.20 | 17.6 |
| 11.1 | 0.97 | 1.25 | 1.21 | 0.00 | 0.02 | -0.05 | 3.17 | 2.96 | 3.00 | -0.18 | 0.08 | -0.03 | 1.482 | 1.026 | 115.42 | 17.8 |
| 11.2 | 0.87 | 1.23 | 1.14 | 0.01 | 0.03 | -0.05 | 3.05 | 2.96 | 2.94 | -0.14 | 0.08 | -0.07 | 1.458 | 1.023 | 116.17 | 17.7 |
| 11.3 | 0.83 | 1.16 | 1.10 | 0.02 | 0.01 | -0.01 | 2.96 | 3.01 | 2.86 | -0.18 | 0.12 | -0.09 | 1.440 | 1.023 | 117.17 | 17.7 |
| 11.4 | 0.83 | 1.05 | 1.11 | 0.07 | -0.05 | -0.01 | 2.89 | 2.97 | 2.85 | -0.16 | 0.10 | -0.04 | 1.426 | 1.018 | 117.67 | 17.6 |
| 11.5 | 0.79 | 1.03 | 1.07 | 0.07 | -0.05 | -0.05 | 2.87 | 2.92 | 2.90 | -0.14 | 0.06 | -0.08 | 1.417 | 1.022 | 119.09 | 17.7 |
| 11.6 | 0.78 | 1.00 | 0.95 | 0.08 | -0.04 | -0.03 | 2.82 | 2.93 | 2.94 | -0.13 | 0.06 | -0.10 | 1.405 | 1.031 | 121.21 | 17.9 |
| 11.7 | 0.75 | 0.97 | 0.81 | 0.07 | -0.02 | -0.03 | 2.83 | 2.95 | 2.85 | -0.12 | 0.05 | -0.10 | 1.386 | 1.038 | 123.06 | 18.1 |
| 11.8 | 0.67 | 0.87 | 0.76 | 0.08 | -0.02 | -0.02 | 2.80 | 3.02 | 2.77 | -0.14 | 0.08 | -0.13 | 1.367 | 1.047 | 125.26 | 18.4 |
| 11.9 | 0.62 | 0.69 | 0.74 | 0.11 | -0.05 | 0.00 | 2.77 | 2.95 | 2.66 | -0.14 | 0.10 | -0.13 | 1.334 | 1.046 | 126.19 | 18.4 |
| 12.0 | 0.53 | 0.64 | 0.79 | 0.14 | -0.07 | 0.00 | 2.72 | 2.82 | 2.64 | -0.13 | 0.06 | -0.12 | 1.315 | 1.037 | 126.14 | 18.3 |
| 12.1 | 0.51 | 0.63 | 0.76 | 0.19 | -0.07 | 0.02 | 2.60 | 2.72 | 2.65 | -0.09 | 0.07 | -0.11 | 1.297 | 1.024 | 125.56 | 18.0 |
| 12.2 | 0.53 | 0.68 | 0.71 | 0.17 | -0.09 | -0.01 | 2.62 | 2.68 | 2.65 | -0.04 | 0.05 | -0.11 | 1.297 | 1.021 | 126.20 | 17.9 |
| 12.3 | 0.42 | 0.67 | 0.66 | 0.15 | -0.10 | 0.01 | 2.62 | 2.69 | 2.61 | 0.00 | 0.03 | -0.15 | 1.283 | 1.030 | 128.43 | 18.3 |
| 12.4 | 0.31 | 0.65 | 0.63 | 0.08 | -0.07 | 0.04 | 2.53 | 2.72 | 2.62 | -0.01 | -0.01 | -0.15 | 1.265 | 1.036 | 130.20 | 18.5 |
| 12.5 | 0.23 | 0.53 | 0.52 | 0.09 | -0.05 | 0.06 | 2.40 | 2.72 | 2.58 | -0.07 | 0.02 | -0.12 | 1.230 | 1.042 | 132.05 | 18.9 |
| 12.6 | 0.25 | 0.49 | 0.48 | 0.13 | -0.06 | 0.05 | 2.25 | 2.60 | 2.47 | -0.08 | 0.02 | -0.10 | 1.200 | 1.016 | 129.79 | 18.3 |
| 12.7 | 0.27 | 0.51 | 0.50 | 0.18 | -0.06 | 0.04 | 2.18 | 2.59 | 2.43 | -0.06 | 0.03 | -0.09 | 1.197 | 1.003 | 129.09 | 18.0 |
| 12.8 | 0.28 | 0.45 | 0.46 | 0.18 | -0.07 | 0.02 | 2.06 | 2.59 | 2.45 | 0.00 | 0.04 | -0.08 | 1.181 | 1.001 | 129.83 | 18.0 |
| 12.9 | 0.37 | 0.39 | 0.37 | 0.14 | -0.11 | -0.02 | 1.98 | 2.54 | 2.38 | 0.00 | 0.04 | -0.08 | 1.164 | 0.988 | 129.21 | 17.7 |
| 13.0 | 0.44 | 0.37 | 0.36 | 0.18 | -0.12 | -0.05 | 1.97 | 2.49 | 2.30 | -0.02 | -0.01 | -0.15 | 1.157 | 0.974 | 128.31 | 17.4 |
| 13.1 | 0.46 | 0.35 | 0.33 | 0.20 | -0.10 | 0.00 | 1.98 | 2.48 | 2.27 | 0.03 | -0.02 | -0.19 | 1.152 | 0.975 | 129.43 | 17.4 |
| 13.2 | 0.47 | 0.27 | 0.27 | 0.19 | -0.10 | 0.02 | 1.94 | 2.44 | 2.19 | 0.09 | -0.04 | -0.19 | 1.130 | 0.969 | 129.61 | 17.4 |
| 13.3 | 0.52 | 0.26 | 0.28 | 0.14 | -0.06 | 0.03 | 1.98 | 2.38 | 2.10 | 0.10 | -0.05 | -0.22 | 1.126 | 0.956 | 128.93 | 17.1 |
| 13.4 | 0.47 | 0.20 | 0.28 | 0.14 | -0.07 | 0.07 | 2.00 | 2.36 | 2.05 | 0.09 | -0.01 | -0.22 | 1.113 | 0.960 | 130.36 | 17.3 |
| 13.5 | 0.45 | 0.15 | 0.26 | 0.16 | -0.10 | 0.07 | 1.98 | 2.29 | 2.01 | 0.11 | -0.03 | -0.21 | 1.096 | 0.954 | 130.59 | 17.3 |
| 13.6 | 0.40 | 0.12 | 0.25 | 0.13 | -0.10 | 0.10 | 1.99 | 2.24 | 1.91 | 0.16 | -0.08 | -0.24 | 1.076 | 0.950 | 130.90 | 17.4 |
| 13.7 | 0.34 | 0.06 | 0.30 | 0.07 | -0.06 | 0.15 | 1.92 | 2.16 | 1.83 | 0.16 | -0.09 | -0.22 | 1.053 | 0.936 | 130.01 | 17.2 |
| 13.8 | 0.32 | 0.07 | 0.34 | 0.06 | -0.04 | 0.17 | 1.85 | 2.04 | 1.82 | 0.15 | -0.06 | -0.19 | 1.039 | 0.916 | 128.08 | 16.8 |
| 13.9 | 0.31 | 0.11 | 0.34 | 0.04 | -0.05 | 0.17 | 1.78 | 1.99 | 1.80 | 0.14 | -0.09 | -0.15 | 1.033 | 0.901 | 126.90 | 16.4 |
| 14.0 | 0.33 | 0.09 | 0.32 | 0.02 | -0.02 | 0.14 | 1.74 | 1.97 | 1.77 | 0.12 | -0.09 | -0.17 | 1.022 | 0.894 | 126.82 | 16.3 |
| 14.1 | 0.31 | 0.06 | 0.35 | 0.04 | -0.01 | 0.17 | 1.68 | 1.89 | 1.71 | 0.11 | -0.08 | -0.19 | 1.004 | 0.876 | 125.23 | 16.0 |
| 14.2 | 0.36 | 0.09 | 0.36 | 0.04 | -0.01 | 0.21 | 1.61 | 1.83 | 1.69 | 0.14 | -0.07 | -0.18 | 0.999 | 0.855 | 123.05 | 15.5 |
| 14.3 | 0.40 | 0.09 | 0.36 | 0.01 | -0.02 | 0.25 | 1.61 | 1.79 | 1.64 | 0.15 | -0.08 | -0.15 | 0.997 | 0.843 | 122.18 | 15.2 |
| 14.4 | 0.36 | 0.09 | 0.39 | -0.01 | 0.00 | 0.26 | 1.59 | 1.74 | 1.63 | 0.13 | -0.09 | -0.11 | 0.989 | 0.835 | 121.93 | 15.1 |
| 14.5 | 0.36 | 0.09 | 0.39 | -0.01 | 0.02 | 0.27 | 1.51 | 1.68 | 1.62 | 0.12 | -0.08 | -0.07 | 0.976 | 0.821 | 120.59 | 14.9 |
| 14.6 | 0.41 | 0.11 | 0.37 | -0.01 | 0.02 | 0.25 | 1.45 | 1.62 | 1.58 | 0.13 | -0.07 | -0.03 | 0.969 | 0.802 | 118.66 | 14.4 |
| 15.0 | 0.57 | 0.17 | 0.44 | -0.06 | 0.04 | 0.18 | 1.41 | 1.44 | 1.38 | 0.11 | -0.08 | 0.01 | 0.964 | 0.731 | 111.18 | 12.5 |
| 15.5 | 0.58 | 0.33 | 0.58 | -0.12 | 0.05 | 0.22 | 1.40 | 1.33 | 1.35 | 0.09 | -0.03 | 0.02 | 0.987 | 0.690 | 108.35 | 11.1 |
| 16.0 | 0.60 | 0.35 | 0.55 | -0.16 | 0.09 | 0.15 | 1.28 | 1.28 | 1.39 | 0.01 | -0.02 | 0.09 | 0.977 | 0.674 | 109.34 | 10.9 |
| 16.5 | 0.85 | 0.59 | 0.70 | -0.19 | 0.09 | 0.15 | 1.22 | 1.13 | 1.23 | -0.04 | 0.03 | 0.06 | 1.025 | 0.583 | 97.46 | 8.1 |
| 17.0 | 0.65 | 0.59 | 0.73 | -0.07 | 0.02 | 0.13 | 1.30 | 1.19 | 1.27 | -0.09 | 0.08 | 0.04 | 1.017 | 0.615 | 105.97 | 8.7 |
| 17.5 | 0.87 | 0.70 | 0.90 | -0.06 | 0.04 | 0.20 | 1.21 | 1.09 | 1.24 | -0.06 | 0.04 | 0.12 | 1.063 | 0.553 | 98.10 | 7.1 |
| 18.0 | 0.76 | 0.71 | 0.77 | 0.01 | -0.02 | 0.06 | 1.38 | 1.21 | 1.35 | -0.13 | 0.09 | 0.13 | 1.062 | 0.618 | 112.84 | 8.3 |
| 18.5 | 0.84 | 0.79 | 0.77 | 0.07 | -0.04 | 0.03 | 1.26 | 1.21 | 1.37 | -0.12 | 0.06 | 0.14 | 1.075 | 0.597 | 111.93 | 7.8 |
| 19.0 | 0.84 | 0.73 | 0.73 | 0.06 | -0.01 | -0.02 | 1.36 | 1.25 | 1.31 | -0.05 | 0.01 | 0.07 | 1.068 | 0.613 | 118.06 | 8.2 |
| 19.5 | 0.77 | 0.69 | 0.77 | 0.05 | -0.04 | 0.05 | 1.31 | 1.19 | 1.33 | -0.04 | 0.05 | 0.10 | 1.053 | 0.606 | 119.82 | 8.1 |
| 20.0 | 0.80 | 0.78 | 0.73 | 0.09 | -0.07 | -0.03 | 1.33 | 1.25 | 1.31 | -0.04 | 0.03 | 0.09 | 1.068 | 0.607 | 122.99 | 8.1 |
| 20.5 | 0.88 | 0.75 | 0.78 | 0.11 | -0.08 | 0.00 | 1.40 | 1.32 | 1.38 | 0.04 | -0.02 | 0.03 | 1.093 | 0.626 | 129.99 | 8.5 |
| 21.0 | 0.76 | 0.67 | 0.63 | 0.01 | -0.02 | -0.01 | 1.83 | 1.49 | 1.51 | 0.03 | -0.07 | 0.03 | 1.104 | 0.729 | 155.19 | 10.9 |
| 21.5 | 0.41 | 0.58 | 0.57 | 0.09 | -0.04 | -0.02 | 1.56 | 1.42 | 1.52 | 0.05 | 0.00 | 0.08 | 1.026 | 0.730 | 158.99 | 11.5 |
| 22.0 | 0.26 | 0.39 | 0.39 | -0.01 | 0.01 | -0.01 | 1.55 | 1.58 | 1.58 | 0.18 | -0.08 | 0.02 | 0.988 | 0.794 | 176.94 | 13.7 |
| 22.5 | 0.27 | 0.30 | 0.30 | -0.10 | 0.04 | 0.03 | 1.41 | 1.32 | 1.43 | 0.06 | -0.04 | 0.05 | 0.924 | 0.751 | 171.20 | 13.4 |
| 23.0 | 0.19 | 0.30 | 0.27 | -0.07 | 0.05 | 0.00 | 1.38 | 1.40 | 1.45 | 0.00 | 0.01 | 0.05 | 0.919 | 0.768 | 179.10 | 14.0 |
| 23.5 | 0.17 | 0.12 | 0.12 | -0.01 | 0.03 | -0.03 | 1.44 | 1.37 | 1.52 | -0.04 | 0.01 | 0.10 | 0.890 | 0.810 | 192.86 | 15.8 |
| 24.0 | -0.20 | 0.02 | -0.09 | -0.05 | 0.03 | -0.03 | 1.44 | 1.38 | 1.41 | -0.07 | 0.03 | 0.03 | 0.813 | 0.867 | 210.88 | 19.5 |

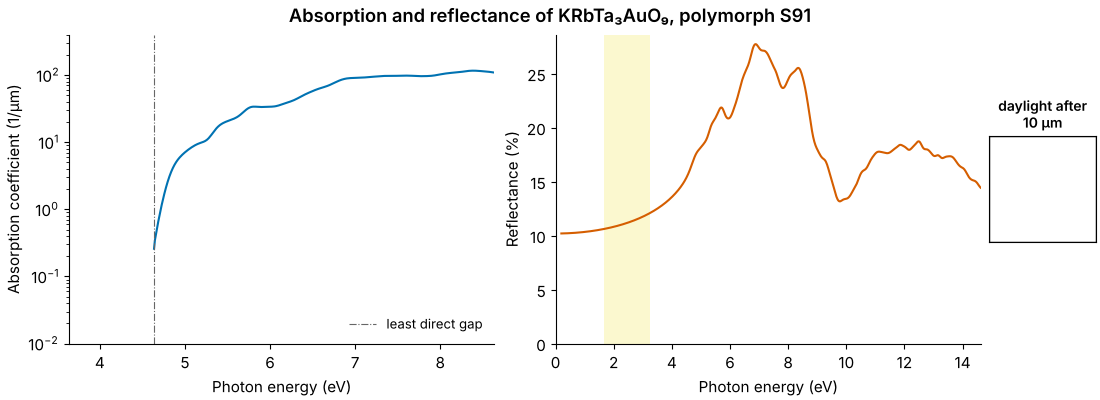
The absorption coefficient of the mean permittivity (left), and the reflectance face on as a mean over polarisations, smoothed by 0.05 eV (middle), moved up by 0.96 eV to HSE06's gap. Yellow marks the visible range. The square is the colour of daylight after 10 µm of the crystal, with no loss to reflection.

Daylight that has passed 10 µm of the crystal has the CIELAB coordinates L* 100, a* 0, b* 0, which is colourless. With no shift it has L* 100, a* 0, b* 0, which is colourless. Daylight and the eye are the CIE's standards, D65 and the observer of 1931.

These are the most prominent peaks of the mean ε₂ between bands below 15 eV, after smoothing by 0.1 eV. The shares are those of the transitions within 0.25 eV of each, by the shells on which they start and end.

| Energy (eV) | ε₂ | Largest shares |
| --- | --- | --- |
| 6.90 | 6.06 | O p → Ta d 47%, Au d → Ta d 17% and O p → O p 11% |
| 10.96 | 3.06 | O p → Ta d 32% and O p → O p 11% |

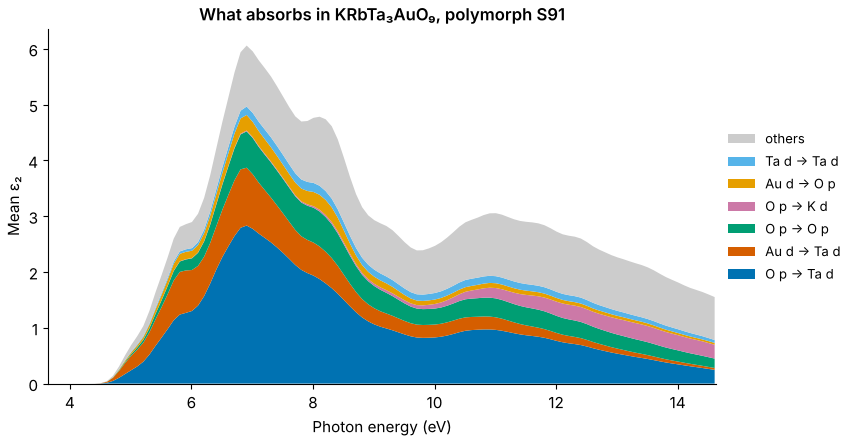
The mean ε₂, moved up by 0.96 eV to HSE06's gap, smoothed by 0.1 eV and split by the shells on which its transitions start and end. The shares are those at the coarser mesh's points, by the states' weights in the atoms' spheres.

#### Energy loss and films

A fast electron loses energy in proportion to −Im(1/ε), which peaks at a plasmon, where ε₁ passes through zero. A peak at which ε₁ stays far from zero comes from transitions between bands, and the main plasmon can lie above the range shown. Local fields, which are left out, move such peaks, and transitions above 30 eV count here only by their static part. The curve is highest near the end of its range, and isn't reliable there, since local fields can damp such a rise strongly and the calculated bands are running out.

A free-standing film of thickness d passes the share |(1 − r²) e^(iδ) / (1 − r² e^(2iδ))|² of the light, with r = (√ε − 1)/(√ε + 1) and δ = 2π √ε d/λ. The table gives it in %, for the mean permittivity.

| Wavelength (nm) | 50 nm | 200 nm | 1000 nm |
| --- | --- | --- | --- |
| 193 | 4.4 | 0.0 | 0.0 |
| 248 | 61.9 | 17.9 | 0.1 |
| 355 | 62.4 | 65.2 | 80.9 |
| 405 | 62.1 | 99.7 | 92.4 |
| 486 | 65.3 | 69.1 | 75.3 |
| 589 | 70.6 | 69.8 | 77.6 |
| 656 | 73.8 | 83.8 | 99.7 |
| 1064 | 86.7 | 77.8 | 72.2 |
| 1550 | 93.0 | 66.2 | 66.2 |
| 2500 | 97.1 | 74.2 | 66.9 |

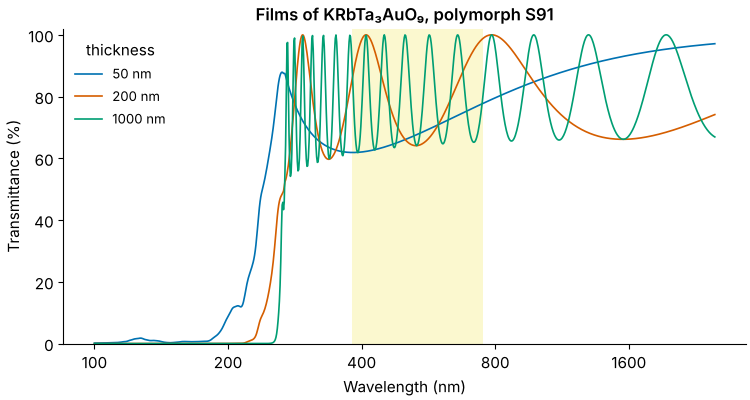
The transmittance of free-standing films of fine grains, with their interference fringes, moved up by 0.96 eV to HSE06's gap. Yellow marks the visible range.

#### Refractive index

Under the gap the principal indices are the roots of the tensor's eigenvalues, and the birefringence is the greatest less the least. The lattice's part, which lowers the index in the infrared, is left out.

| Wavelength (nm) | Least | Middle | Greatest | Mean | Birefringence |
| --- | --- | --- | --- | --- | --- |
| 355 | 2.052 | 2.062 | 2.165 | 2.093 | 0.113 |
| 405 | 2.011 | 2.021 | 2.113 | 2.049 | 0.102 |
| 486 | 1.976 | 1.986 | 2.069 | 2.010 | 0.093 |
| 589 | 1.952 | 1.963 | 2.040 | 1.985 | 0.088 |
| 656 | 1.943 | 1.954 | 2.029 | 1.975 | 0.086 |
| 1064 | 1.921 | 1.932 | 2.002 | 1.952 | 0.081 |
| 1550 | 1.914 | 1.925 | 1.994 | 1.944 | 0.080 |
| 2500 | 1.911 | 1.921 | 1.990 | 1.940 | 0.079 |
| 5000 | 1.909 | 1.919 | 1.987 | 1.939 | 0.078 |

The Abbe number is (n₅₈₉ − 1)/(n₄₈₆ − n₆₅₆) = 0.9850/0.03479 = 28. Infrared phonons and excitons, which are missing, would both lower it.

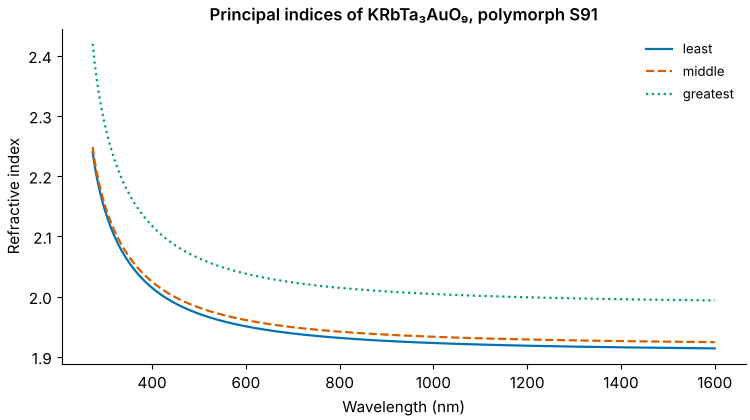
The three principal refractive indices where the crystal doesn't absorb by direct transitions, moved up by 0.96 eV to HSE06's gap. The lattice's part is left out.

Up to 3.48 eV the mean permittivity fits Sellmeier's form n² = 2.0480 + 1.7095 λ²/(λ² − 0.03371), with λ in µm, and misses by 2.8e-04 as a root mean square. From it come the group index, n − λ dn/dλ, and the dispersion of the group velocity, λ³/(2πc²) d²n/dλ². The lattice's part, which turns the dispersion negative in the infrared, is left out.

| Wavelength (nm) | Index | Group index | Dispersion (fs²/mm) |
| --- | --- | --- | --- |
| 405 | 2.049 | 2.321 | 760 |
| 486 | 2.010 | 2.176 | 509 |
| 589 | 1.985 | 2.088 | 362 |
| 656 | 1.976 | 2.055 | 306 |
| 1064 | 1.952 | 1.980 | 162 |
| 1550 | 1.945 | 1.957 | 106 |
| 2500 | 1.941 | 1.946 | 64 |

#### Excitons

The gap is indirect, so this is the exciton between the two band edges, and not the one that light makes directly. The band structure's run gave the edges' curvatures along x, y and z, as inverse masses in units of the free electron's: 0.042, 0.089, 0.100 for holes and 0.546, 0.073, 0.136 for electrons. Their means are 0.077 and 0.252, so the reduced mass is μ = 1/(0.077 + 0.252) = 3.043. With the electronic permittivity ε = 3.76, the hydrogen model binds an exciton by 13.606 eV × μ/ε² = 2933 meV, at a radius of 0.529 Å × ε/μ = 0.7 Å. That radius is under 8 Å, the least at which the model is trusted here, so the number only says that the exciton is tightly bound.

#### Error bars

Each value was found again from the coarser mesh's spectrum, and with the gap raised by its own error bar. Its error bar is the root of the sum of the two changes' squares. That covers the sampling of the Brillouin zone alone. The last column has each value with r²SCAN+rVV10's own gap, and so shows how much it hangs on the functional. Neither covers excitons, local fields or the lattice's motion.

|  | Finer mesh | Coarser mesh | Gap raised by its error bar | ± | With no shift |
| --- | --- | --- | --- | --- | --- |
| Mean electronic permittivity after the shift | 3.757 | 3.760 | 3.752 | 0.006 | 4.085 |
| Least principal permittivity | 3.642 | 3.648 | 3.638 | 0.007 | 3.949 |
| Greatest principal permittivity | 3.947 | 3.952 | 3.942 | 0.007 | 4.314 |
| Mean index at 589 nm | 1.9850 | 1.9860 | 1.9834 | 0.0019 | 2.0932 |
| Birefringence at 589 nm without local fields | 0.0877 | 0.0872 | 0.0875 | 0.0006 | 0.1064 |
| Abbe number | 28.3 | 28.2 | 28.5 | 0.2 | 19.1 |
| Energy at which absorption first reaches 1 per µm (eV) | 4.716 | 4.717 | 4.732 | 0.016 | 3.775 |
| Absorption 0.5 eV above the least direct gap (1/µm) | 9.26 | 9.31 | 9.29 | 0.06 | 7.46 |
| Absorption 1 eV above the least direct gap (1/µm) | 24.85 | 26.58 | 24.95 | 1.74 | 20.44 |
| Reflectance at 589 nm (%) | 10.89 | 10.90 | 10.87 | 0.03 | 12.49 |

The error bar of HSE06's gaps is the 0.0166 eV between its two meshes, and covers the mesh alone.

#### Limits

The shift rests on HSE06. Another hybrid can give another gap, which the error bars don't cover.

The exciton's radius is too small for the hydrogen model, so its binding is only a rough size.

Local fields differ between the axes, so they can change the birefringence by far more than its error bar here. A self-consistent response to a field includes them, and this spectrum doesn't.

Gaussians at a few k-points give the absorption just above the edge as separate bumps, and what they spill under the least direct gap is cut from ε₂ but kept in ε₁. So the onset and any thin film's efficiency are rough.

```

mean index at 589 nm: 2.024, not 1.985 (2% more)
local fields are still left out, and the other values, tables and pictures keep the first bands
wall time: 2109 s on 16 CPU cores (Intel(R) Xeon(R) Processor @ 2.80GHz)
```

Further known sources of error: the limited number of empty bands.

## Carrier masses of KRbTa3AuO9 (S91)

The bands are VASP's, in r²SCAN, with a Hubbard U where the polymorph has one.

The values are those of state S91, which stands for the polymorph.

### The bands

The cell, in Å, is the one relaxed in r²SCAN+rVV10, with 60 atoms. Tensors below are in its Cartesian frame, directions in square brackets are the nearest short multiples of its vectors, within 8°, and k-points are fractions of its reciprocal vectors.

```
    9.6564     0.0191    -0.0096
   -4.5498     8.6905     0.0041
   -0.2714    -2.3631    11.1663
```

The density was found in r²SCAN without spin–orbit coupling, in VASP, with plane waves to 500 eV on a 3×3×3 mesh. rVV10, which serves the forces, is left out.

VASP printed these iterations, with the energy, its change and the residuals:

```
       N       E                     dE             d eps       ncg     rms          rms(c)
DAV:   1    -0.128700999210E+04   -0.12870E+04   -0.26001E+01 14232   0.211E+01    0.158E+02
DAV:   2    -0.128542945457E+04    0.15805E+01   -0.57823E+00 15536   0.129E+01    0.871E+01
DAV:   3    -0.128551049803E+04   -0.81043E-01   -0.18583E+00 16176   0.520E+00    0.136E+01
DAV:   4    -0.128545247095E+04    0.58027E-01   -0.34585E-01 16544   0.304E+00    0.869E+00
DAV:   5    -0.128545773206E+04   -0.52611E-02   -0.66285E-02 17024   0.122E+00    0.707E+00
DAV:   6    -0.128544920248E+04    0.85296E-02   -0.68931E-02 16216   0.128E+00    0.216E+00
DAV:   7    -0.128544858318E+04    0.61930E-03   -0.16228E-02 16344   0.441E-01    0.140E+00
DAV:   8    -0.128544870835E+04   -0.12518E-03   -0.34802E-03 15600   0.228E-01    0.826E-01
DAV:   9    -0.128544873760E+04   -0.29251E-04   -0.49822E-04  8336   0.105E-01    0.305E-01
DAV:  10    -0.128544875769E+04   -0.20082E-04   -0.29940E-04  7776   0.120E-01    0.409E-01
DAV:  11    -0.128544875667E+04    0.10209E-05   -0.16698E-04  7032   0.915E-02    0.192E-01
DAV:  12    -0.128544875800E+04   -0.13387E-05   -0.84039E-05  6832   0.672E-02
   1 F= -.12854488E+04 E0= -.12854488E+04  d E =-.513334E-62
```

Transport needs the bands' slopes within a few kT of each edge, which a uniform mesh smooths over where a valley is narrow. So the levels were found on a 6×6×4 mesh. No band bends sharply enough near an edge to need a finer spacing there. The mesh has 76 distinct k-points. 29 valence and 15 conduction bands come within 1.2 eV of the edges, and BoltzTraP2 fitted each by a Fourier series that reaches 94 Å in real space. The density, the levels and the fit took 14008 s on 16 CPUs (AMD EPYC).

These are the levels in eV that VASP returned at those k-points, beginning with the nearest to either edge. V1 is the highest valence level and C1 the lowest conduction level.

| k | V3 | V2 | V1 | C1 | C2 | C3 |
| --- | --- | --- | --- | --- | --- | --- |
| (0.5, 0, 0.5) | 2.7248 | 2.7696 | 2.8205 | 6.5950 | 6.6617 | 6.6769 |
| (0, 0, 0.5) | 2.7148 | 2.7327 | 2.8079 | 6.4893 | 6.6321 | 6.6678 |
| (0.333, 0, 0.5) | 2.7206 | 2.7604 | 2.8184 | 6.5703 | 6.6576 | 6.6677 |
| (0.333, 0.167, 0.25) | 2.7284 | 2.7560 | 2.8182 | 6.5767 | 6.6543 | 6.6730 |
| (0.5, 0.167, 0.5) | 2.7294 | 2.7509 | 2.8181 | 6.5927 | 6.6600 | 6.6825 |
| (0.5, 0, 0.25) | 2.7188 | 2.7515 | 2.8169 | 6.5866 | 6.6595 | 6.6850 |
| (0.333, 0.167, 0.5) | 2.7197 | 2.7567 | 2.8166 | 6.5911 | 6.6407 | 6.6706 |
| (0, 0.167, 0.25) | 2.7147 | 2.7353 | 2.7993 | 6.4924 | 6.6300 | 6.6582 |
| (0.333, 0, 0.25) | 2.7149 | 2.7540 | 2.8159 | 6.5638 | 6.6472 | 6.6798 |
| (0.167, 0.167, 0.25) | 2.7275 | 2.7492 | 2.8132 | 6.5268 | 6.6358 | 6.6685 |
| (0.5, 0, 0) | 2.7145 | 2.7391 | 2.8132 | 6.5808 | 6.6593 | 6.6856 |
| (0.167, 0, 0.5) | 2.7184 | 2.7400 | 2.8126 | 6.5166 | 6.6403 | 6.6657 |
| (0.167, 0.333, 0.25) | 2.7229 | 2.7518 | 2.8122 | 6.5453 | 6.6385 | 6.6577 |
| (0, 0.167, 0.5) | 2.7143 | 2.7425 | 2.8035 | 6.4968 | 6.6283 | 6.6620 |
| (0.5, 0.167, −0.25) | 2.7056 | 2.7412 | 2.8119 | 6.5855 | 6.6550 | 6.6867 |
| (0.167, 0.333, 0.5) | 2.7221 | 2.7442 | 2.8112 | 6.5641 | 6.6065 | 6.6575 |
| (0.333, 0.333, 0.5) | 2.7218 | 2.7369 | 2.8109 | 6.5950 | 6.6346 | 6.6753 |
| (0.167, 0.167, 0.5) | 2.7134 | 2.7516 | 2.8107 | 6.5364 | 6.6354 | 6.6535 |
| (0.333, −0.167, 0.5) | 2.7242 | 2.7455 | 2.8104 | 6.5588 | 6.6524 | 6.6787 |
| (0.333, 0.167, 0) | 2.7142 | 2.7461 | 2.8102 | 6.5754 | 6.6501 | 6.6773 |
| (0, 0.5, 0.5) | 2.7210 | 2.7420 | 2.8096 | 6.5425 | 6.5928 | 6.6544 |
| (0.333, 0, −0.25) | 2.7258 | 2.7362 | 2.8092 | 6.5806 | 6.6362 | 6.6715 |
| (0.5, 0.167, 0.25) | 2.7230 | 2.7444 | 2.8088 | 6.5947 | 6.6592 | 6.6747 |
| (0.333, −0.167, 0.25) | 2.7103 | 2.7378 | 2.8086 | 6.5651 | 6.6324 | 6.6672 |
| (0, 0, 0.25) | 2.7162 | 2.7346 | 2.8007 | 6.5003 | 6.6211 | 6.6349 |
| (0.333, 0.167, −0.25) | 2.7084 | 2.7417 | 2.8084 | 6.5879 | 6.6385 | 6.6777 |
| (0, 0.333, 0.25) | 2.7186 | 2.7426 | 2.8081 | 6.5037 | 6.6316 | 6.6639 |
| (0.167, 0, 0.25) | 2.7143 | 2.7398 | 2.8075 | 6.5197 | 6.6227 | 6.6585 |
| (0.167, 0.167, 0) | 2.7231 | 2.7444 | 2.8074 | 6.5432 | 6.6178 | 6.6609 |
| (0.333, 0, 0) | 2.7148 | 2.7356 | 2.8074 | 6.5709 | 6.6381 | 6.6743 |
| (0.333, 0.333, −0.25) | 2.7087 | 2.7325 | 2.8070 | 6.5823 | 6.6540 | 6.6673 |
| (0.167, 0.5, −0.25) | 2.7113 | 2.7370 | 2.8058 | 6.5341 | 6.6345 | 6.6653 |
| (0, 0.5, 0.25) | 2.7115 | 2.7517 | 2.8057 | 6.5247 | 6.6249 | 6.6532 |
| (0.167, 0.333, 0) | 2.7047 | 2.7572 | 2.8048 | 6.5450 | 6.6366 | 6.6655 |
| (0.167, 0.5, 0.5) | 2.7175 | 2.7442 | 2.8046 | 6.5521 | 6.6081 | 6.6638 |
| (0.333, 0.333, 0.25) | 2.7097 | 2.7512 | 2.8040 | 6.5986 | 6.6429 | 6.6699 |
| (0.5, 0.333, −0.25) | 2.7151 | 2.7356 | 2.8040 | 6.5875 | 6.6514 | 6.6787 |
| (0, 0.333, 0.5) | 2.7155 | 2.7486 | 2.8039 | 6.5206 | 6.6110 | 6.6553 |
| (0, 0.333, 0) | 2.7149 | 2.7515 | 2.8038 | 6.5159 | 6.6301 | 6.6523 |
| (0.167, 0.167, −0.25) | 2.7207 | 2.7448 | 2.8034 | 6.5622 | 6.5989 | 6.6563 |
| (0.167, 0.333, −0.25) | 2.7075 | 2.7467 | 2.8031 | 6.5581 | 6.6173 | 6.6593 |
| (0.5, 0.167, 0) | 2.7018 | 2.7355 | 2.8031 | 6.5842 | 6.6534 | 6.6815 |
| (0.167, −0.167, 0.25) | 2.7191 | 2.7370 | 2.8030 | 6.5323 | 6.6113 | 6.6458 |
| (0, 0.5, 0) | 2.6975 | 2.7623 | 2.8018 | 6.5177 | 6.6359 | 6.6616 |
| (0.167, 0, −0.25) | 2.7199 | 2.7365 | 2.8018 | 6.5345 | 6.6183 | 6.6486 |
| (0, 0.167, −0.25) | 2.7251 | 2.7448 | 2.8016 | 6.5251 | 6.5983 | 6.6443 |
| (0.167, 0.5, 0) | 2.7040 | 2.7520 | 2.8015 | 6.5441 | 6.6446 | 6.6576 |
| (0.5, 0.333, 0.5) | 2.7199 | 2.7513 | 2.8015 | 6.5854 | 6.6638 | 6.6876 |
| (0.333, 0.333, 0) | 2.6944 | 2.7446 | 2.8013 | 6.5855 | 6.6515 | 6.6724 |
| (0.167, −0.167, 0.5) | 2.7130 | 2.7459 | 2.8005 | 6.5111 | 6.6332 | 6.6726 |
| (0.167, 0.5, 0.25) | 2.7015 | 2.7575 | 2.7989 | 6.5619 | 6.6153 | 6.6579 |
| (0, 0.333, −0.25) | 2.7097 | 2.7560 | 2.7979 | 6.5387 | 6.5985 | 6.6494 |
| (0, 0.167, 0) | 2.7252 | 2.7349 | 2.7978 | 6.5191 | 6.6013 | 6.6361 |
| (0.333, 0.5, −0.25) | 2.7222 | 2.7389 | 2.7977 | 6.5704 | 6.6549 | 6.6682 |
| (0.167, −0.333, 0) | 2.7125 | 2.7348 | 2.7976 | 6.5394 | 6.6314 | 6.6460 |
| (0.333, 0.5, 0) | 2.6999 | 2.7307 | 2.7973 | 6.5926 | 6.6512 | 6.6655 |
| (0.333, −0.333, 0.25) | 2.7158 | 2.7376 | 2.7968 | 6.5774 | 6.6347 | 6.6669 |
| (0.167, 0, 0) | 2.7180 | 2.7334 | 2.7960 | 6.5432 | 6.5930 | 6.6387 |
| (0.167, −0.167, −0.25) | 2.7109 | 2.7385 | 2.7893 | 6.5144 | 6.6396 | 6.6451 |
| (0.5, 0.5, 0) | 2.7027 | 2.7122 | 2.7943 | 6.6109 | 6.6563 | 6.6742 |
| (0.167, −0.333, 0.25) | 2.7142 | 2.7521 | 2.7941 | 6.5542 | 6.6000 | 6.6580 |
| (0.167, −0.333, −0.25) | 2.7180 | 2.7366 | 2.7941 | 6.5155 | 6.6387 | 6.6670 |
| (0.333, −0.167, −0.25) | 2.7136 | 2.7378 | 2.7940 | 6.5700 | 6.6485 | 6.6602 |
| (0.5, 0.333, 0) | 2.6946 | 2.7264 | 2.7938 | 6.5988 | 6.6445 | 6.6722 |
| (0.333, 0.5, 0.5) | 2.7162 | 2.7567 | 2.7923 | 6.5722 | 6.6455 | 6.6791 |
| (0.333, −0.333, 0) | 2.7109 | 2.7150 | 2.7919 | 6.5882 | 6.6341 | 6.6507 |
| (0.167, −0.333, 0.5) | 2.7078 | 2.7545 | 2.7917 | 6.5226 | 6.6232 | 6.6702 |
| (0.333, −0.167, 0) | 2.7012 | 2.7276 | 2.7917 | 6.5733 | 6.6237 | 6.6531 |
| (0.5, 0.5, 0.5) | 2.7274 | 2.7608 | 2.7916 | 6.5809 | 6.6684 | 6.6881 |
| (0, 0, 0) | 2.7231 | 2.7351 | 2.7912 | 6.5211 | 6.5739 | 6.6126 |
| (0.333, −0.333, 0.5) | 2.7120 | 2.7607 | 2.7912 | 6.5582 | 6.6493 | 6.6821 |
| (0.5, 0.5, 0.25) | 2.7200 | 2.7411 | 2.7910 | 6.5937 | 6.6615 | 6.6820 |
| (0.333, 0.5, 0.25) | 2.7002 | 2.7494 | 2.7903 | 6.5987 | 6.6318 | 6.6761 |
| (0.5, 0.333, 0.25) | 2.7068 | 2.7439 | 2.7903 | 6.6014 | 6.6583 | 6.6760 |
| (0.167, −0.167, 0) | 2.7190 | 2.7274 | 2.7901 | 6.5408 | 6.5949 | 6.6219 |
| (0.333, −0.333, −0.25) | 2.7161 | 2.7439 | 2.7861 | 6.5653 | 6.6559 | 6.6687 |

BoltzTraP2 returned 2.8209 eV for the valence band's top and 6.4880 eV for the conduction band's bottom. Their difference is a gap of 3.667 eV, against 3.667 eV in the run that relaxed the cell, which had rVV10 and other settings. A semilocal gap is too narrow, and a hybrid functional widens it by mixing in exact exchange. In separate runs in our DFT code, the dielectric-dependent hybrid of r²SCAN made this state's gap 2.053 eV wider than r²SCAN did, so for transport the two sides were moved that much further apart. That matters only for carriers that heat excites across it, and leaves the masses as they are.

A series can swing between its points, so 40 further k-points beside the edges were calculated and kept out of the fit:

| k | V1 calculated | V1 fitted | C1 calculated | C1 fitted |
| --- | --- | --- | --- | --- |
| (−0.012, −0.007, 0.257) | 2.8012 | 2.8010 | 6.5013 | 6.5011 |
| (−0.009, 0.019, 0.211) | 2.7978 | 2.7981 | 6.5020 | 6.5029 |
| (0.032, −0.047, 0.226) | 2.8012 | 2.8011 | 6.5076 | 6.5079 |
| (0.059, 0.038, 0.148) | 2.7975 | 2.7978 | 6.5075 | 6.5102 |
| (−0.012, −0.007, −0.493) | 2.8079 | 2.8079 | 6.4895 | 6.4895 |
| (−0.009, 0.019, 0.461) | 2.8074 | 2.8074 | 6.4894 | 6.4892 |
| (0.032, −0.047, 0.476) | 2.8074 | 2.8073 | 6.4908 | 6.4907 |
| (0.059, 0.038, 0.398) | 2.8073 | 2.8075 | 6.4931 | 6.4927 |
| (−0.012, 0.159, 0.257) | 2.7981 | 2.7982 | 6.4915 | 6.4915 |
| (−0.009, 0.185, 0.211) | 2.7991 | 2.7988 | 6.4947 | 6.4949 |
| (0.032, 0.12, 0.226) | 2.8001 | 2.8002 | 6.4955 | 6.4962 |
| (0.059, 0.205, 0.148) | 2.8061 | 2.8054 | 6.5066 | 6.5070 |
| (−0.012, 0.159, −0.493) | 2.8033 | 2.8033 | 6.4959 | 6.4959 |
| (−0.009, 0.185, 0.461) | 2.8019 | 2.8023 | 6.4951 | 6.4947 |
| (0.032, 0.12, 0.476) | 2.8060 | 2.8062 | 6.4946 | 6.4944 |
| (0.059, 0.205, 0.398) | 2.8061 | 2.8070 | 6.5029 | 6.5021 |
| (−0.012, 0.326, 0.257) | 2.8070 | 2.8070 | 6.5020 | 6.5018 |
| (−0.009, 0.352, 0.211) | 2.8082 | 2.8079 | 6.5050 | 6.5049 |
| (0.032, 0.286, 0.226) | 2.8085 | 2.8082 | 6.5034 | 6.5034 |
| (0.059, 0.371, 0.148) | 2.8086 | 2.8081 | 6.5165 | 6.5164 |
| (0.322, −0.007, −0.493) | 2.8180 | 2.8178 | 6.5665 | 6.5665 |
| (0.325, 0.019, 0.461) | 2.8187 | 2.8190 | 6.5677 | 6.5677 |
| (0.365, −0.047, 0.476) | 2.8194 | 2.8194 | 6.5734 | 6.5733 |
| (0.392, 0.038, 0.398) | 2.8203 | 2.8207 | 6.5826 | 6.5829 |
| (0.322, 0.159, 0.257) | 2.8186 | 2.8186 | 6.5734 | 6.5732 |
| (0.325, 0.185, 0.211) | 2.8167 | 2.8165 | 6.5755 | 6.5754 |
| (0.365, 0.12, 0.226) | 2.8185 | 2.8183 | 6.5775 | 6.5773 |
| (0.392, 0.205, 0.148) | 2.8101 | 2.8099 | 6.5867 | 6.5877 |
| (0.322, 0.159, −0.493) | 2.8160 | 2.8162 | 6.5880 | 6.5881 |
| (0.325, 0.185, 0.461) | 2.8173 | 2.8170 | 6.5897 | 6.5897 |
| (0.365, 0.12, 0.476) | 2.8185 | 2.8186 | 6.5901 | 6.5905 |
| (0.392, 0.205, 0.398) | 2.8173 | 2.8166 | 6.5994 | 6.5989 |
| (0.488, −0.007, −0.493) | 2.8205 | 2.8205 | 6.5948 | 6.5948 |
| (0.491, 0.019, 0.461) | 2.8205 | 2.8205 | 6.5948 | 6.5948 |
| (−0.468, −0.047, 0.476) | 2.8200 | 2.8202 | 6.5951 | 6.5953 |
| (−0.441, 0.038, 0.398) | 2.8185 | 2.8183 | 6.5919 | 6.5916 |
| (0.488, 0.159, −0.493) | 2.8186 | 2.8187 | 6.5939 | 6.5940 |
| (0.491, 0.185, 0.461) | 2.8165 | 2.8163 | 6.5949 | 6.5947 |
| (−0.468, 0.12, 0.476) | 2.8191 | 2.8191 | 6.5911 | 6.5906 |
| (−0.441, 0.205, 0.398) | 2.8083 | 2.8075 | 6.5870 | 6.5866 |

Over all the bands, weighted by how near each level is to its edge, the root mean square miss is 1.6 meV. The series overshoots the calculated edges by 1 meV at most.

### Valleys and band edges

A valley is a minimum of a band's distance from the gap. Minima with a barrier of under 15 meV between them count as one valley, which is placed at a point of symmetry if it holds one, and its depth is that of its lowest point. These lie within 0.3 eV of their edge. Copies are those that symmetry makes, less any that are joined in that way, and more copies or bands hold more carriers at the same energy.

| Carriers | k | Depth (eV) | Copies | Bands |
| --- | --- | --- | --- | --- |
| holes | (0.5, 0, 0.5) | 0.000 | 1 | 1 |
| holes | (0.5, 0, 0.5) | 0.051 | 1 | 1 |
| holes | (0.5, 0.5, 0.5) | 0.090 | 1 | 1 |
| holes | (0.5, 0, 0.5) | 0.105 | 1 | 1 |
| holes | (0.458, 0.271, −0.472) | 0.137 | 2 | 1 |
| holes | (0.5, 0, 0.5) | 0.167 | 1 | 1 |
| holes | (0, 0.354, −0.306) | 0.186 | 2 | 1 |
| holes | (−0.125, 0.438, −0.222) | 0.221 | 2 | 1 |
| holes | (0, 0, 0) | 0.275 | 1 | 1 |
| electrons | (0, 0, 0.5) | 0.000 | 1 | 1 |
| electrons | (0, 0, 0) | 0.086 | 1 | 1 |
| electrons | (0, 0, 0) | 0.125 | 1 | 1 |
| electrons | (0, 0, 0) | 0.210 | 1 | 1 |

The highest valence band is 0.03 eV wide among the calculated points, and the lowest conduction band 0.12 eV.

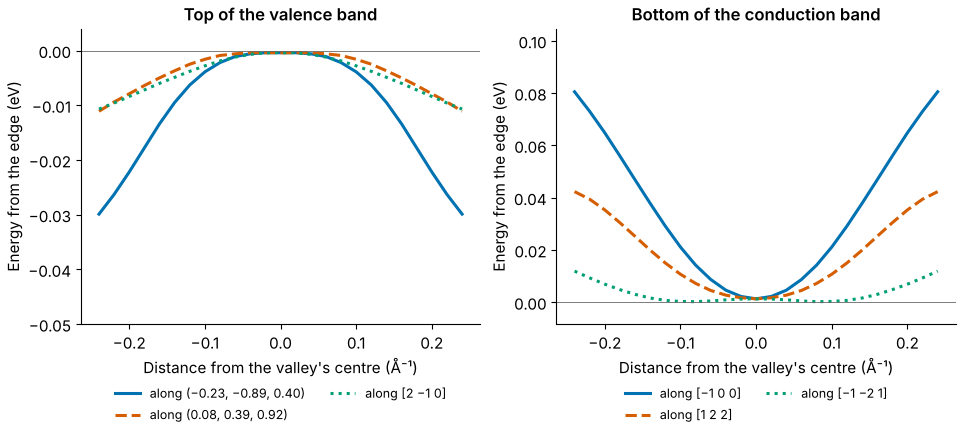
The interpolated bands of KRbTa3AuO9 (S91) near each edge, in r²SCAN, along the three principal axes of that side's conductivity. Thick lines are the band at the edge, and thin ones any of the next three that come into view. The two panels have their own scales.

The band at the holes' edge, in eV from that edge, through k = (0.5, 0, 0.5):

| Distance (Å⁻¹) | Along (−0.23, −0.89, 0.40) | Along (0.08, 0.39, 0.92) | Along [2 −1 0] |
| --- | --- | --- | --- |
| −0.24 | −0.0299 | −0.0111 | −0.0107 |
| −0.22 | −0.0263 | −0.0094 | −0.0096 |
| −0.20 | −0.0222 | −0.0079 | −0.0084 |
| −0.18 | −0.0178 | −0.0064 | −0.0072 |
| −0.16 | −0.0134 | −0.0050 | −0.0060 |
| −0.14 | −0.0095 | −0.0037 | −0.0049 |
| −0.12 | −0.0063 | −0.0025 | −0.0038 |
| −0.10 | −0.0039 | −0.0016 | −0.0028 |
| −0.08 | −0.0022 | −0.0009 | −0.0019 |
| −0.06 | −0.0011 | −0.0006 | −0.0012 |
| −0.04 | −0.0006 | −0.0004 | −0.0007 |
| −0.02 | −0.0004 | −0.0004 | −0.0004 |
| 0.00 | −0.0004 | −0.0004 | −0.0004 |
| 0.02 | −0.0004 | −0.0004 | −0.0004 |
| 0.04 | −0.0006 | −0.0004 | −0.0007 |
| 0.06 | −0.0011 | −0.0006 | −0.0012 |
| 0.08 | −0.0022 | −0.0009 | −0.0019 |
| 0.10 | −0.0039 | −0.0016 | −0.0028 |
| 0.12 | −0.0063 | −0.0025 | −0.0038 |
| 0.14 | −0.0095 | −0.0037 | −0.0049 |
| 0.16 | −0.0134 | −0.0050 | −0.0060 |
| 0.18 | −0.0178 | −0.0064 | −0.0072 |
| 0.20 | −0.0222 | −0.0079 | −0.0084 |
| 0.22 | −0.0263 | −0.0094 | −0.0096 |
| 0.24 | −0.0299 | −0.0111 | −0.0107 |

Its rise is its mean move away from the gap at ±0.04 Å⁻¹, and a parabola has m/mₑ = 3.81 eV Å² × k² over that rise. These masses are the fitted series' at this one point, and the next section's average over all the warm carriers. A rise that is smaller than the fit's miss of 1.6 meV gives only a rough one.

| Along | Rise (meV) | Mass (mₑ) |
| --- | --- | --- |
| (−0.23, −0.89, 0.40) | 0.20 | flat |
| (0.08, 0.39, 0.92) | 0.00 | flat |
| [2 −1 0] | 0.30 | 20 |

The band at the electrons' edge, in eV from that edge, through k = (0, 0, 0.5):

| Distance (Å⁻¹) | Along [−1 0 0] | Along [1 2 2] | Along [−1 −2 1] |
| --- | --- | --- | --- |
| −0.24 | 0.0805 | 0.0423 | 0.0119 |
| −0.22 | 0.0730 | 0.0394 | 0.0093 |
| −0.20 | 0.0648 | 0.0353 | 0.0069 |
| −0.18 | 0.0559 | 0.0304 | 0.0048 |
| −0.16 | 0.0468 | 0.0252 | 0.0030 |
| −0.14 | 0.0378 | 0.0199 | 0.0016 |
| −0.12 | 0.0291 | 0.0150 | 0.0007 |
| −0.10 | 0.0211 | 0.0107 | 0.0003 |
| −0.08 | 0.0142 | 0.0072 | 0.0002 |
| −0.06 | 0.0087 | 0.0045 | 0.0005 |
| −0.04 | 0.0046 | 0.0027 | 0.0009 |
| −0.02 | 0.0022 | 0.0017 | 0.0012 |
| 0.00 | 0.0013 | 0.0013 | 0.0013 |
| 0.02 | 0.0022 | 0.0017 | 0.0012 |
| 0.04 | 0.0046 | 0.0027 | 0.0009 |
| 0.06 | 0.0087 | 0.0045 | 0.0005 |
| 0.08 | 0.0142 | 0.0072 | 0.0002 |
| 0.10 | 0.0211 | 0.0107 | 0.0003 |
| 0.12 | 0.0291 | 0.0150 | 0.0007 |
| 0.14 | 0.0378 | 0.0199 | 0.0016 |
| 0.16 | 0.0468 | 0.0252 | 0.0030 |
| 0.18 | 0.0559 | 0.0304 | 0.0048 |
| 0.20 | 0.0648 | 0.0353 | 0.0069 |
| 0.22 | 0.0730 | 0.0394 | 0.0093 |
| 0.24 | 0.0805 | 0.0423 | 0.0119 |

Its rises and masses are found in the same way. A rise that is smaller than the fit's miss gives only a rough mass.

| Along | Rise (meV) | Mass (mₑ) |
| --- | --- | --- |
| [−1 0 0] | 3.30 | 1.8 |
| [1 2 2] | 1.40 | 4.4 |
| [−1 −2 1] | −0.40 | bends towards the gap |

### Effective masses

The mass that counts for conduction averages over every valley and band that the carriers occupy. With one time τ between collisions, σ = ne²τ/m, so the calculated σ/τ and n give the tensor 1/m without any knowledge of τ.

For holes at 300 K, BoltzTraP2 returned these densities and conductivities, with σ/τ in 10¹⁶ S/(m s):

| Fermi level into the band (eV) | Holes per cm³ | xx | xy | xz | yy | yz | zz |
| --- | --- | --- | --- | --- | --- | --- | --- |
| −0.300 | 1.18×10¹⁶ | 0.0003 | 0.0002 | −0.0001 | 0.0010 | −0.0003 | 0.0005 |
| −0.280 | 2.55×10¹⁶ | 0.0007 | 0.0004 | −0.0002 | 0.0022 | −0.0006 | 0.0011 |
| −0.260 | 5.52×10¹⁶ | 0.0016 | 0.0009 | −0.0004 | 0.0048 | −0.0013 | 0.0024 |
| −0.240 | 1.20×10¹⁷ | 0.0034 | 0.0019 | −0.0008 | 0.0104 | −0.0028 | 0.0053 |
| −0.220 | 2.59×10¹⁷ | 0.0075 | 0.0042 | −0.0017 | 0.0225 | −0.0062 | 0.0115 |
| −0.200 | 5.62×10¹⁷ | 0.0162 | 0.0091 | −0.0036 | 0.0488 | −0.0134 | 0.0249 |
| −0.180 | 1.22×10¹⁸ | 0.0350 | 0.0197 | −0.0078 | 0.1057 | −0.0290 | 0.0540 |
| −0.160 | 2.64×10¹⁸ | 0.0759 | 0.0426 | −0.0168 | 0.2289 | −0.0628 | 0.1170 |
| −0.140 | 5.72×10¹⁸ | 0.1641 | 0.0921 | −0.0364 | 0.4951 | −0.1358 | 0.2531 |
| −0.120 | 1.24×10¹⁹ | 0.3542 | 0.1987 | −0.0786 | 1.0683 | −0.2933 | 0.5464 |
| −0.100 | 2.66×10¹⁹ | 0.7604 | 0.4265 | −0.1687 | 2.2933 | −0.6304 | 1.1742 |
| −0.080 | 5.71×10¹⁹ | 1.6147 | 0.9053 | −0.3588 | 4.8691 | −1.3421 | 2.4989 |

Between those rows, the 1.0×10¹⁷ holes per cm³ of a net doping of 10¹⁷ have this σ/τ, in the same unit:

```
    0.002876     0.001614    -0.000638
    0.001614     0.008674    -0.002379
   -0.000638    -0.002379     0.004432
```

Dividing by ne²/mₑ = 0.2818, also in that unit, gives 1/m in 1/mₑ:

```
    0.01021     0.00573    -0.00226
    0.00573     0.03078    -0.00844
   -0.00226    -0.00844     0.01573
```

Its principal masses are 28 along (0.23, 0.89, −0.40), over 30 along (0.08, 0.39, 0.92) and over 30 along [2 −1 0]. The conductivity mass of grains side by side is their harmonic mean, 52.9 mₑ, which says only that the band is flat and its carriers are localised. The Fermi level lies 0.245 eV from the edge, inside the gap, where one parabolic band of free electrons would hold 1.95×10¹⁵ per cm³. The density-of-states mass is therefore (1.00×10¹⁷/1.95×10¹⁵)^(2/3) = 13.8 mₑ.

With four different tenths of the k-points left out of the fit, though never the two at the edges, the conductivity mass is 53.77, 54.14, 54.29 and 55.11. Its largest change, 2.2 mₑ, is taken as the error from the sampling.

For electrons at 300 K, BoltzTraP2 returned these densities and conductivities, with σ/τ in 10¹⁶ S/(m s):

| Fermi level into the band (eV) | Electrons per cm³ | xx | xy | xz | yy | yz | zz |
| --- | --- | --- | --- | --- | --- | --- | --- |
| −0.260 | 1.35×10¹⁶ | 0.0134 | 0.0005 | 0.0003 | 0.0022 | 0.0014 | 0.0032 |
| −0.240 | 2.94×10¹⁶ | 0.0289 | 0.0011 | 0.0007 | 0.0047 | 0.0030 | 0.0070 |
| −0.220 | 6.36×10¹⁶ | 0.0627 | 0.0025 | 0.0015 | 0.0101 | 0.0065 | 0.0152 |
| −0.200 | 1.38×10¹⁷ | 0.1360 | 0.0053 | 0.0033 | 0.0219 | 0.0142 | 0.0329 |
| −0.180 | 2.99×10¹⁷ | 0.2947 | 0.0116 | 0.0071 | 0.0475 | 0.0307 | 0.0712 |
| −0.160 | 6.48×10¹⁷ | 0.6384 | 0.0251 | 0.0154 | 0.1030 | 0.0665 | 0.1543 |
| −0.140 | 1.40×10¹⁸ | 1.3822 | 0.0542 | 0.0334 | 0.2229 | 0.1439 | 0.3340 |
| −0.120 | 3.04×10¹⁸ | 2.9882 | 0.1170 | 0.0724 | 0.4817 | 0.3110 | 0.7217 |
| −0.100 | 6.55×10¹⁸ | 6.4409 | 0.2515 | 0.1564 | 1.0372 | 0.6697 | 1.5536 |
| −0.080 | 1.41×10¹⁹ | 13.7938 | 0.5351 | 0.3370 | 2.2164 | 1.4311 | 3.3178 |
| −0.060 | 3.00×10¹⁹ | 29.1457 | 1.1155 | 0.7209 | 4.6612 | 3.0102 | 6.9696 |
| −0.040 | 6.27×10¹⁹ | 59.9409 | 2.2313 | 1.5192 | 9.4959 | 6.1342 | 14.1655 |

Between those rows, the 1.0×10¹⁷ electrons per cm³ of a net doping of 10¹⁷ have this σ/τ, in the same unit:

```
    0.098578     0.003870     0.002381
    0.003870     0.015906     0.010269
    0.002381     0.010269     0.023835
```

Dividing by ne²/mₑ = 0.2818, also in that unit, gives 1/m in 1/mₑ:

```
    0.34982     0.01373     0.00845
    0.01373     0.05644     0.03644
    0.00845     0.03644     0.08458
```

Its principal masses are 2.9 along [1 0 0], 9.2 along [1 2 2] and over 30 along [1 2 −1]. The conductivity mass of grains side by side is their harmonic mean, 6.11 mₑ. The Fermi level lies 0.208 eV from the edge, inside the gap, where one parabolic band of free electrons would hold 7.94×10¹⁵ per cm³. The density-of-states mass is therefore (1.00×10¹⁷/7.94×10¹⁵)^(2/3) = 5.41 mₑ.

With four different tenths of the k-points left out of the fit, though never the two at the edges, the conductivity mass is 6.129, 6.123, 6.156 and 6.134. Its largest change, 0.044 mₑ, is taken as the error from the sampling. BoltzTraP2's four fits and sums, for both carriers, took 16 s on 4 CPUs (AMD EPYC).

Hotter carriers reach further from the edge, where a band is no longer a parabola and other valleys begin:

| Carriers | T (K) | Lightest | Middle | Heaviest | Conductivity mass | Density-of-states mass |
| --- | --- | --- | --- | --- | --- | --- |
| holes | 300 | 27.8 | over 30 | over 30 | over 30 | 13.8 |
| holes | 600 | over 30 | over 30 | over 30 | over 30 | 11.2 |
| holes | 900 | over 30 | over 30 | over 30 | over 30 | 10.0 |
| electrons | 300 | 2.85 | 9.20 | over 30 | 6.11 | 5.41 |
| electrons | 600 | 5.94 | 18.0 | over 30 | 12.3 | 5.42 |
| electrons | 900 | 9.82 | 25.0 | over 30 | 18.0 | 5.24 |

### The undoped crystal

A band holds carriers as N = 2(m kT/2πħ²)^(3/2) levels at its edge would, with m the density-of-states mass above. Heat then excites nᵢ = √(N_c N_v) exp(−E_g/2kT) of each kind. The gap is 3.667 + 2.053 = 5.720 eV, with the correction from the dielectric-dependent hybrid of r²SCAN, and is kept at its value for atoms at rest. Hybrids differ in how much exact exchange they mix in, and so in the gap. In the calculation of this polymorph's optics, HSE06 widens it by 4.627 − 3.667 = 0.960 eV. That would multiply nᵢ at 300 K by exp((2.053 − 0.960) eV/2kT), which is about 1.5×10⁹, and shows how uncertain nᵢ is.

| T (K) | N_c (per cm³) | N_v (per cm³) | E_g/2kT | nᵢ (per cm³) | Fermi level above the valence top (eV) |
| --- | --- | --- | --- | --- | --- |
| 300 | 3.16×10²⁰ | 1.29×10²¹ | 110.63 | 5.73×10⁻²⁸ | 2.878 |
| 600 | 8.96×10²⁰ | 2.65×10²¹ | 55.32 | 0.00146 | 2.888 |
| 900 | 1.56×10²¹ | 4.14×10²¹ | 36.88 | 2.45×10⁵ | 2.898 |

### Limits

A mass's error bar is its largest change when a tenth of the k-points is left out of the fit. That covers the sampling alone, and not the functional or the model. Spin–orbit coupling is left out of S91, though heavy elements make up much of a band edge in the run that relaxed the cell, so that side's mass is uncertain. No Boltzmann mobility is given for holes. The holes' conductivity mass is over 3 electron masses, so they would go only about an atomic spacing between collisions, and band transport doesn't describe them. No Boltzmann mobility is given for electrons. The electrons' conductivity mass is over 3 electron masses, so they would go only about an atomic spacing between collisions, and band transport doesn't describe them. Whether the crystal can be doped is a question for its defects.

## Thermoelectric transport in KRbTa3AuO9 (S91)

The bands are VASP's, in r²SCAN, with a Hubbard U where the polymorph has one.

The values are those of state S91, which stands for the polymorph. The bands, and any rates of scattering, are those of the calculation of the carriers.

### From the bands alone

The Seebeck coefficient S is the mean entropy that a carrier takes with it, over its charge. It depends on how the time between collisions changes with energy, and not on its size, so with few carriers, all of one kind, the bands nearly settle it. Rigid bands are filled to each doping. Two simple models show how much it hangs on the scattering: one time for all carriers, and a rate in proportion to the density of states, as sound waves give. σ/τ is the conductivity for each second of that one time. A mean S is tr(σS)/tr σ, in which each direction counts by its conductivity, so off-diagonal terms can put it outside the three entries shown. The second model's rate can turn the sign of S, which is that model's doing and no prediction. Where heat excites about as many carriers as the doping gives, electrons and holes cancel in S, which then hangs on the gap and on the ratio of their times.

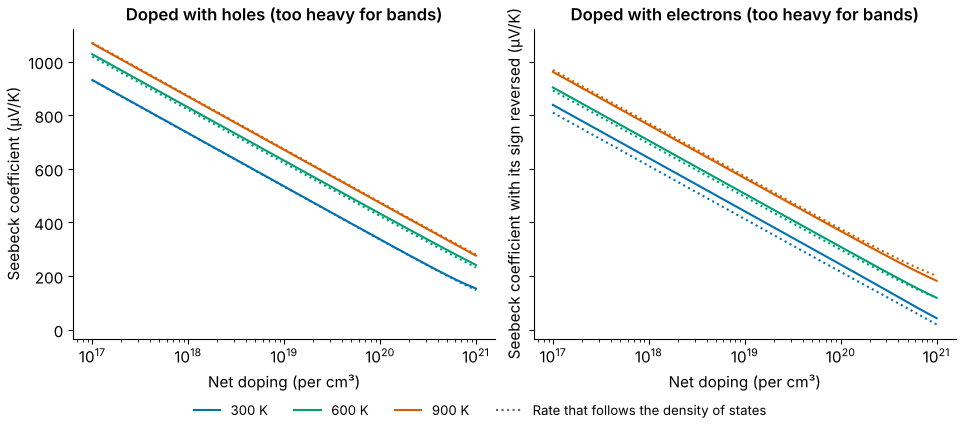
The Seebeck coefficient of KRbTa3AuO9 (S91) from its bands alone, for grains side by side. Solid lines give every carrier the same time between collisions, and dotted ones a rate of scattering in proportion to the density of states. Where the carriers are too heavy for bands, the values are only formal.

With holes, which are too heavy for band transport, so that these are formal values, BoltzTraP2's sums give the following, with S in μV/K:

| T (K) | Net doping per cm³ | Fermi level into the band (eV) | S xx | S yy | S zz | Mean S | Mean S in the second model | σ/τ (S/(m s)) |
| --- | --- | --- | --- | --- | --- | --- | --- | --- |
| 300 | 10¹⁷ | −0.245 | +935 | +917 | +955 | +932 | +931 | 5.33×10¹³ |
| 300 | 3×10¹⁷ | −0.216 | +840 | +823 | +861 | +837 | +836 | 1.60×10¹⁴ |
| 300 | 10¹⁸ | −0.185 | +736 | +719 | +757 | +733 | +732 | 5.33×10¹⁴ |
| 300 | 3×10¹⁸ | −0.157 | +642 | +624 | +662 | +639 | +638 | 1.60×10¹⁵ |
| 300 | 10¹⁹ | −0.125 | +538 | +520 | +559 | +535 | +534 | 5.31×10¹⁵ |
| 300 | 3×10¹⁹ | −0.097 | +444 | +426 | +464 | +440 | +439 | 1.59×10¹⁶ |
| 300 | 10²⁰ | −0.065 | +341 | +322 | +362 | +337 | +336 | 5.19×10¹⁶ |
| 300 | 3×10²⁰ | −0.034 | +250 | +227 | +272 | +244 | +243 | 1.48×10¹⁷ |
| 300 | 10²¹ | +0.005 | +163 | +131 | +187 | +154 | +147 | 4.17×10¹⁷ |
| 600 | 10¹⁷ | −0.527 | +1027 | +1019 | +1051 | +1028 | +1019 | 3.84×10¹³ |
| 600 | 3×10¹⁷ | −0.470 | +932 | +924 | +956 | +933 | +924 | 1.15×10¹⁴ |
| 600 | 10¹⁸ | −0.407 | +828 | +820 | +852 | +829 | +820 | 3.84×10¹⁴ |
| 600 | 3×10¹⁸ | −0.351 | +734 | +726 | +758 | +735 | +726 | 1.15×10¹⁵ |
| 600 | 10¹⁹ | −0.288 | +630 | +622 | +654 | +631 | +622 | 3.83×10¹⁵ |
| 600 | 3×10¹⁹ | −0.231 | +535 | +527 | +560 | +536 | +527 | 1.15×10¹⁶ |
| 600 | 10²⁰ | −0.168 | +432 | +424 | +456 | +433 | +424 | 3.81×10¹⁶ |
| 600 | 3×10²⁰ | −0.110 | +339 | +332 | +363 | +340 | +331 | 1.13×10¹⁷ |
| 600 | 10²¹ | −0.041 | +239 | +235 | +262 | +241 | +232 | 3.61×10¹⁷ |
| 900 | 10¹⁷ | −0.824 | +1063 | +1066 | +1083 | +1068 | +1071 | 3.35×10¹³ |
| 900 | 3×10¹⁷ | −0.739 | +968 | +971 | +989 | +973 | +976 | 1.00×10¹⁴ |
| 900 | 10¹⁸ | −0.646 | +864 | +867 | +885 | +870 | +872 | 3.35×10¹⁴ |
| 900 | 3×10¹⁸ | −0.561 | +770 | +773 | +790 | +775 | +778 | 1.00×10¹⁵ |
| 900 | 10¹⁹ | −0.467 | +666 | +669 | +687 | +671 | +674 | 3.35×10¹⁵ |
| 900 | 3×10¹⁹ | −0.382 | +571 | +574 | +592 | +577 | +579 | 1.00×10¹⁶ |
| 900 | 10²⁰ | −0.288 | +468 | +471 | +488 | +473 | +476 | 3.34×10¹⁶ |
| 900 | 3×10²⁰ | −0.201 | +373 | +377 | +394 | +379 | +382 | 9.95×10¹⁶ |
| 900 | 10²¹ | −0.101 | +270 | +276 | +290 | +276 | +281 | 3.25×10¹⁷ |

With four different tenths of the k-points left out of the fit, the mean S at 300 K and 10¹⁹ holes per cm³ is +533.2, +533.8, +534.2 and +534.2.

With electrons, which are too heavy for band transport, so that these are formal values, BoltzTraP2's sums give the following, with S in μV/K:

| T (K) | Net doping per cm³ | Fermi level into the band (eV) | S xx | S yy | S zz | Mean S | Mean S in the second model | σ/τ (S/(m s)) |
| --- | --- | --- | --- | --- | --- | --- | --- | --- |
| 300 | 10¹⁷ | −0.208 | −843 | −831 | −829 | −839 | −810 | 4.61×10¹⁴ |
| 300 | 3×10¹⁷ | −0.180 | −748 | −736 | −734 | −744 | −715 | 1.38×10¹⁵ |
| 300 | 10¹⁸ | −0.149 | −644 | −633 | −630 | −640 | −611 | 4.61×10¹⁵ |
| 300 | 3×10¹⁸ | −0.120 | −550 | −538 | −536 | −546 | −517 | 1.38×10¹⁶ |
| 300 | 10¹⁹ | −0.089 | −446 | −434 | −432 | −442 | −413 | 4.58×10¹⁶ |
| 300 | 3×10¹⁹ | −0.060 | −351 | −340 | −338 | −347 | −319 | 1.36×10¹⁷ |
| 300 | 10²⁰ | −0.027 | −246 | −236 | −235 | −243 | −216 | 4.35×10¹⁷ |
| 300 | 3×10²⁰ | +0.007 | −148 | −144 | −146 | −147 | −123 | 1.16×10¹⁸ |
| 300 | 10²¹ | +0.058 | −32 | −62 | −84 | −43 | −20 | 2.43×10¹⁸ |
| 600 | 10¹⁷ | −0.471 | −888 | −971 | −947 | −904 | −892 | 2.29×10¹⁴ |
| 600 | 3×10¹⁷ | −0.414 | −793 | −876 | −852 | −809 | −798 | 6.88×10¹⁴ |
| 600 | 10¹⁸ | −0.351 | −689 | −772 | −748 | −706 | −694 | 2.29×10¹⁵ |
| 600 | 3×10¹⁸ | −0.295 | −595 | −678 | −654 | −611 | −599 | 6.87×10¹⁵ |
| 600 | 10¹⁹ | −0.232 | −491 | −574 | −550 | −507 | −496 | 2.28×10¹⁶ |
| 600 | 3×10¹⁹ | −0.175 | −396 | −480 | −456 | −413 | −401 | 6.80×10¹⁶ |
| 600 | 10²⁰ | −0.111 | −291 | −380 | −355 | −309 | −299 | 2.20×10¹⁷ |
| 600 | 3×10²⁰ | −0.051 | −195 | −294 | −266 | −215 | −207 | 6.11×10¹⁷ |
| 600 | 10²¹ | +0.026 | −86 | −220 | −182 | −119 | −120 | 1.56×10¹⁸ |
| 900 | 10¹⁷ | −0.749 | −921 | −1062 | −1009 | −962 | −969 | 1.56×10¹⁴ |
| 900 | 3×10¹⁷ | −0.664 | −826 | −968 | −914 | −867 | −874 | 4.69×10¹⁴ |
| 900 | 10¹⁸ | −0.570 | −722 | −864 | −810 | −764 | −771 | 1.56×10¹⁵ |
| 900 | 3×10¹⁸ | −0.485 | −628 | −769 | −716 | −669 | −676 | 4.69×10¹⁵ |
| 900 | 10¹⁹ | −0.392 | −524 | −666 | −612 | −565 | −572 | 1.56×10¹⁶ |
| 900 | 3×10¹⁹ | −0.306 | −429 | −571 | −518 | −471 | −478 | 4.66×10¹⁶ |
| 900 | 10²⁰ | −0.211 | −325 | −469 | −415 | −368 | −376 | 1.53×10¹⁷ |
| 900 | 3×10²⁰ | −0.122 | −230 | −378 | −322 | −276 | −286 | 4.37×10¹⁷ |
| 900 | 10²¹ | −0.016 | −124 | −284 | −226 | −183 | −201 | 1.26×10¹⁸ |

With four different tenths of the k-points left out of the fit, the mean S at 300 K and 10¹⁹ electrons per cm³ is −441.8, −441.5, −440.5 and −440.7.

### Limits

The error bar on a Seebeck coefficient from the bands alone is its largest change when a tenth of the k-points is left out of the fit. That covers the sampling alone, and not the functional or the model. Spin–orbit coupling is left out of S91, though heavy elements make up much of a band edge in the run that relaxed the cell, so that side's mass is uncertain. No power factor is given for holes. The holes' conductivity mass is over 3 electron masses, so they would go only about an atomic spacing between collisions, and band transport doesn't describe them. No power factor is given for electrons. The electrons' conductivity mass is over 3 electron masses, so they would go only about an atomic spacing between collisions, and band transport doesn't describe them. The holes are so heavy that they may hop, and the Seebeck coefficient of a band then doesn't apply. The electrons are so heavy that they may hop, and the Seebeck coefficient of a band then doesn't apply. The bands are taken as rigid, and as they are at 0 K. Whether the crystal can be doped so far, or survives these temperatures, isn't decided here.
